# Simulated properties of BaTi4Ge8, polymorph S1

BaTi4Ge8 is treated as an alloy, with no charges. A structure search gave the polymorphs and their orderings their names. “The learned potential” is the interatomic potential of that search. PET-MAD and PET-OMat are open learned potentials, and are named wherever they're used. Our DFT code, like VASP, is a plane-wave DFT code. These logs supplement a report on the compound, whose other calculations supply the inputs that aren't derived here.

S1, an ordered state, as relaxed in r²SCAN+rVV10 with no U, in fractional coordinates:
Amm2; a 7.243, b 3.673, c 36.081, α 90.0, β 90.0, γ 90.0
Ba 2b 0.500 0.000 0.249
Ba 2a 0.000 0.000 0.287
Ti 2b 0.500 0.500 0.141
Ti 4c 0.748 0.000 0.446
Ti 2b 0.500 0.500 0.392
Ti 4c 0.751 0.000 0.026
Ti 2a 0.000 0.500 0.139
Ti 2a 0.000 0.500 0.386
Ge 4c 0.754 0.000 0.163
Ge 2b 0.500 0.500 0.462
Ge 4c 0.687 0.500 0.327
Ge 4c 0.822 0.500 0.209
Ge 4c 0.746 0.000 0.373
Ge 2b 0.500 0.500 0.010
Ge 2b 0.500 0.000 0.085
Ge 4c 0.750 0.500 0.084
Ge 2a 0.000 0.500 0.457
Ge 2a 0.000 0.500 0.007
Ge 2a 0.000 0.000 0.084
Ba has 8 neighbours at 3.26–3.87 Å (uncounted ones from 3.59); Ti has 11 to 14 neighbours at 2.51–4.31 Å (uncounted ones from 3.11); Ge has 7 to 9 neighbours at 2.51–3.62 Å (uncounted ones from 3.23).

A calculation below may use another cell or other axes, or relax the structure again.

## Ideal strength of BaTi4Ge8, polymorph S1

The ideal strength is the highest stress that a perfect crystal bears before it gives way. A real one fails at its flaws far sooner, but the ideal strength sets the limit, and shows which bonds go first and whether shear or tension is the easier way to fail.

The settings and the unstrained structure are those of the elastic constants: VASP with plane waves up to 600 eV and r²SCAN+rVV10, in a cell of 26 atoms with a 11×6×3 k-mesh. In this calculation the cell at rest has no gap, so every cell's levels are filled by linear tetrahedra, whether or not its distortion opens one. There is no spin polarisation or spin–orbit coupling. A load is applied in steps, each to the last one's relaxed cell. One strain is imposed, and the other five and the atoms relax until those stresses match the unstrained cell's, to forces under 10 meV/Å, or 20 after eight points. A relaxation starts from a guess in the open learned potential PET-OMat, where that stays near the start. That guess could break a bond too soon, so where the stress falls by over 3% straight after its highest, the step is done again without it. So only the first peak is found, which may be a slip or a change of structure rather than a fracture. The first pull is across the most widely spaced planes. The shear slides the most widely spaced planes along their shortest repeat, in one sense only. The cell keeps whatever symmetry the load leaves it, so a weaker way of failing that breaks that symmetry, or needs a larger cell, would be missed. The numbers of k-points and of points in the Fourier grids stay as they were, so along a stretch the k-mesh gets finer and the grids coarser.

For each point the listings have VASP's last cycle, its energy in eV and its stress, and then the largest force. The stress is in kbar, in the order xx, yy, zz, xy, yz, zx, and is positive in compression. In the tables it is multiplied by −0.1 and resolved on the load. It is the true stress, and the strain is the engineering one. Normal stresses first have the finite basis's offset taken off, which is 0.652 GPa, with tension positive, times the unstrained volume over the cell's own. The unstrained cell keeps a stress of 0.079 0.067 0.053 0.000 0.000 0.000 GPa, with tension positive and in the order xx, yy, zz, yz, xz, xy. Indices are the conventional cell's, and Cartesian directions refer to the frame that has x along a, y along b and z along c. The unstrained cell's last point was:

```
DAV:  14    -0.401920326570E+03   -0.21719E-07   -0.82377E-08 15184   0.395E-03
   1 F= -.40192033E+03 E0= -.40192033E+03  d E =0.000000E+00
  in kB      -7.30849    -7.19260    -7.04757     0.00000    -0.00000     0.00000
```

### The pull along [0 0 −1]

In Cartesian axes the pull is along (0.00, 0.00, 1.00). Each step adds a strain of 3% to the last cell.

Step 1:

```
point 1
DAV:  21    -0.401748725362E+03   -0.33888E-06   -0.30823E-06 19776   0.133E-02
   1 F= -.40174873E+03 E0= -.40174873E+03  d E =0.000000E+00
  in kB      -5.41379    -6.25342   -43.43177     0.00000    -0.00000     0.00000
  largest force 70.3 meV/Å
point 2
DAV:  14    -0.401753813377E+03    0.13193E-06   -0.91835E-06 26584   0.345E-02
   1 F= -.40175381E+03 E0= -.40175381E+03  d E =0.000000E+00
  in kB      -8.10616    -7.06421   -41.83117     0.00000    -0.00000     0.00000
  largest force 21.6 meV/Å
point 3
DAV:  12    -0.401754215820E+03   -0.78472E-06   -0.28804E-06 20648   0.227E-02
   1 F= -.40175422E+03 E0= -.40175422E+03  d E =0.000000E+00
  in kB      -6.97494    -7.08208   -41.84450     0.00000    -0.00000     0.00000
  largest force 7.2 meV/Å
```

The last point's cell, positions and forces are:

```
  volume of cell :      490.00
      direct lattice vectors                 reciprocal lattice vectors
     0.000000000 -3.655495141  0.000000005     0.000000000 -0.273560752  0.026868504
     7.203206367  0.000000000  0.000000000     0.138827065  0.000000000 -0.000000000
     0.000000000  1.827747595 18.609149298    -0.000000000  0.000000000  0.053737008

 POSITION                                       TOTAL-FORCE (eV/Angst)
 -----------------------------------------------------------------------------------
      3.60160     -1.82775      5.17482         0.000000     -0.000000     -0.002704
      5.39087      0.00000     16.59466        -0.003247      0.000000      0.006484
      3.60160     -1.82775     14.65330         0.000000      0.000000      0.003825
      5.41017      0.00000      0.98774         0.001348     -0.000000     -0.000185
      0.00000     -1.82775      5.14851         0.000000     -0.000000     -0.002524
      1.81233      0.00000     16.59466         0.003247      0.000000      0.006484
      0.00000     -1.82775     14.45305         0.000000     -0.000000     -0.002714
      1.79303      0.00000      0.98774        -0.001348     -0.000000     -0.000185
      5.43037      0.00000      6.04465        -0.000771      0.000000      0.000244
      3.60160     -1.82775     17.19140         0.000000     -0.000000     -0.002132
      4.93099     -1.82775     12.23763         0.001890      0.000000      0.001734
      5.92376     -1.82775      7.71585        -0.000630      0.000000      0.000062
      5.37338      0.00000     13.94433        -0.000749      0.000000      0.001311
      3.60160     -1.82775      0.33215         0.000000     -0.000000     -0.001638
      3.60160      0.00000      3.12201         0.000000     -0.000000     -0.002498
      5.40267     -1.82775      3.08944         0.000092      0.000000      0.000646
      1.77284      0.00000      6.04465         0.000771      0.000000      0.000244
      0.00000     -1.82775     17.03757         0.000000     -0.000000     -0.002379
      2.27221     -1.82775     12.23763        -0.001890      0.000000      0.001734
      1.27944     -1.82775      7.71585         0.000630      0.000000      0.000062
      1.82983      0.00000     13.94433         0.000749      0.000000      0.001311
      0.00000     -1.82775      0.23784         0.000000     -0.000000     -0.004633
      0.00000      0.00000      3.10149         0.000000     -0.000000     -0.001865
      1.80054     -1.82775      3.08944        -0.000092      0.000000      0.000646
      3.60160      0.00000      9.21300         0.000000      0.000000      0.000821
      0.00000      0.00000     10.73817         0.000000     -0.000000     -0.002151
 -----------------------------------------------------------------------------------
    total drift:                                0.000000      0.000219      0.004743
```

Step 2:

```
point 1
DAV:  22    -0.401301256678E+03   -0.37467E-06   -0.66153E-06 20784   0.129E-02
   1 F= -.40130126E+03 E0= -.40130126E+03  d E =0.000000E+00
  in kB      -4.41471    -5.50715   -65.79568     0.00000     0.00000     0.00000
  largest force 46.0 meV/Å
point 2
DAV:  14    -0.401302195339E+03    0.47917E-06   -0.36694E-06 22288   0.219E-02
   1 F= -.40130220E+03 E0= -.40130220E+03  d E =0.000000E+00
  in kB      -7.66810    -6.61447   -67.47021     0.00000     0.00000     0.00000
  largest force 13.8 meV/Å
point 3
DAV:  11    -0.401302558432E+03   -0.71422E-06   -0.35315E-06 22208   0.268E-02
   1 F= -.40130256E+03 E0= -.40130256E+03  d E =0.000000E+00
  in kB      -6.93920    -6.94387   -67.30000     0.00000     0.00000     0.00000
  largest force 6.8 meV/Å
```

The last point's cell, positions and forces are:

```
  volume of cell :      501.21
      direct lattice vectors                 reciprocal lattice vectors
     0.000000000 -3.646353584  0.000000000     0.000000000 -0.274246580  0.026085926
     7.171231680  0.000000000  0.000000000     0.139446060  0.000000000 -0.000000000
     0.000000000  1.823176792 19.167423800    -0.000000000  0.000000000  0.052171852

 POSITION                                       TOTAL-FORCE (eV/Angst)
 -----------------------------------------------------------------------------------
      3.58562     -1.82318      5.24263         0.000000      0.000000      0.002246
      5.36902     -0.00000     17.11440        -0.004648      0.000000      0.004930
      3.58562     -1.82318     15.16130         0.000000      0.000000      0.002694
      5.38726      0.00000      1.02000         0.000769      0.000000      0.001783
      0.00000     -1.82318      5.24281         0.000000     -0.000000      0.002714
      1.80221     -0.00000     17.11440         0.004648     -0.000000      0.004930
      0.00000     -1.82318     14.98015         0.000000     -0.000000     -0.005876
      1.78398      0.00000      1.02000        -0.000769      0.000000      0.001783
      5.40150      0.00000      6.15734        -0.000398      0.000000     -0.000273
      3.58562     -1.82318     17.72521         0.000000      0.000000     -0.001773
      4.90627     -1.82318     12.71028         0.001233     -0.000000      0.000617
      5.89285     -1.82318      7.85219         0.000491     -0.000000     -0.001634
      5.35018      0.00000     14.44026        -0.000599     -0.000000      0.000038
      3.58562     -1.82318      0.32768         0.000000      0.000000     -0.000820
      3.58562     -0.00000      3.17053         0.000000      0.000000     -0.001734
      5.37970     -1.82318      3.14438        -0.000107      0.000000     -0.000445
      1.76973      0.00000      6.15734         0.000398     -0.000000     -0.000273
      0.00000     -1.82318     17.58309         0.000000      0.000000      0.000450
      2.26497     -1.82318     12.71028        -0.001233      0.000000      0.000617
      1.27838     -1.82318      7.85219        -0.000491     -0.000000     -0.001634
      1.82105      0.00000     14.44026         0.000599     -0.000000      0.000038
      0.00000     -1.82318      0.23942         0.000000      0.000000     -0.001151
      0.00000     -0.00000      3.16361         0.000000      0.000000     -0.002367
      1.79153     -1.82318      3.14438         0.000107     -0.000000     -0.000445
      3.58562      0.00000      9.38060         0.000000     -0.000000     -0.003558
      0.00000      0.00000     11.18617         0.000000      0.000000     -0.000855
 -----------------------------------------------------------------------------------
    total drift:                                0.000000      0.000315     -0.002445
```

Step 3:

```
point 1
DAV:  29    -0.400700734719E+03   -0.73782E-06   -0.93255E-06 19206   0.106E-02
   1 F= -.40070073E+03 E0= -.40070073E+03  d E =0.000000E+00
  in kB      -5.68586    -5.29588   -67.95244     0.00000    -0.00000     0.00000
  largest force 110.5 meV/Å
point 2
DAV:  13    -0.400703875185E+03    0.95315E-08   -0.34409E-06 21440   0.229E-02
   1 F= -.40070388E+03 E0= -.40070388E+03  d E =0.000000E+00
  in kB      -6.59861    -6.92325   -68.44723     0.00000    -0.00000     0.00000
  largest force 53.6 meV/Å
point 3
DAV:  13    -0.400704961217E+03    0.11377E-05   -0.29763E-06 20952   0.260E-02
   1 F= -.40070496E+03 E0= -.40070496E+03  d E =0.000000E+00
  in kB      -7.36305    -7.18889   -67.07684     0.00000    -0.00000     0.00000
  largest force 18.3 meV/Å
point 4
DAV:  10    -0.400705321978E+03    0.44141E-06   -0.90893E-06 31112   0.268E-02
   1 F= -.40070532E+03 E0= -.40070532E+03  d E =0.000000E+00
  in kB      -6.86589    -6.79090   -66.32353     0.00000    -0.00000     0.00000
  largest force 5.9 meV/Å
```

The last point's cell, positions and forces are:

```
  volume of cell :      515.84
      direct lattice vectors                 reciprocal lattice vectors
     0.000000000 -3.653077060  0.000000005     0.000000000 -0.273741830  0.025326142
     7.152407427  0.000000000  0.000000000     0.139813064  0.000000000 -0.000000000
     0.000000000  1.826538555 19.742446498    -0.000000000  0.000000000  0.050652284

 POSITION                                       TOTAL-FORCE (eV/Angst)
 -----------------------------------------------------------------------------------
      3.57620     -1.82654      5.26026         0.000000     -0.000000     -0.002810
      5.35551      0.00000     17.70656        -0.000172      0.000000      0.002108
      3.57620     -1.82654     15.75534         0.000000      0.000000      0.004347
      5.37152      0.00000      1.03859         0.000632     -0.000000     -0.001279
      0.00000     -1.82654      5.25806         0.000000     -0.000000     -0.005879
      1.79690      0.00000     17.70656         0.000172      0.000000      0.002108
      0.00000     -1.82654     15.59061         0.000000      0.000000      0.002733
      1.78089      0.00000      1.03859        -0.000632     -0.000000     -0.001279
      5.38553      0.00000      6.17688        -0.000269     -0.000000     -0.003123
      3.57620     -1.82654     18.31910         0.000000      0.000000      0.003915
      4.89820     -1.82654     13.30847        -0.003092      0.000000      0.003247
      5.87089     -1.82654      7.86922         0.002297      0.000000      0.000445
      5.34017      0.00000     15.03278         0.000530      0.000000      0.002345
      3.57620     -1.82654      0.34734         0.000000     -0.000000     -0.001729
      3.57620      0.00000      3.18971         0.000000     -0.000000     -0.000442
      5.36497     -1.82654      3.16110         0.000602     -0.000000     -0.000450
      1.76688      0.00000      6.17688         0.000269     -0.000000     -0.003123
      0.00000     -1.82654     18.19133         0.000000      0.000000      0.000379
      2.25420     -1.82654     13.30847         0.003092      0.000000      0.003247
      1.28151     -1.82654      7.86922        -0.002297      0.000000      0.000445
      1.81223      0.00000     15.03278        -0.000530      0.000000      0.002345
      0.00000     -1.82654      0.26751         0.000000     -0.000000     -0.000556
      0.00000      0.00000      3.18099         0.000000      0.000000      0.001185
      1.78744     -1.82654      3.16110        -0.000602     -0.000000     -0.000450
      3.57620      0.00000      9.35811         0.000000     -0.000000     -0.005247
      0.00000      0.00000     11.82377         0.000000     -0.000000     -0.002481
 -----------------------------------------------------------------------------------
    total drift:                                0.000000     -0.001180      0.062121
```

Step 4:

```
point 1
DAV:  26    -0.399923560959E+03    0.21697E-07   -0.10160E-05 25600   0.172E-02
   1 F= -.39992356E+03 E0= -.39992356E+03  d E =0.000000E+00
  in kB     -17.01697   -18.86348  -105.29617     0.00000    -0.00000     0.00000
  largest force 275.3 meV/Å
point 2
DAV:  26    -0.399923560955E+03    0.21435E-07   -0.10184E-05 25648   0.172E-02
   1 F= -.39992356E+03 E0= -.39992356E+03  d E =0.000000E+00
  in kB     -17.01694   -18.86347  -105.29614     0.00000    -0.00000     0.00000
  largest force 275.3 meV/Å
point 3
DAV:  20    -0.400119749783E+03    0.11619E-05   -0.71909E-06 25352   0.263E-02
   1 F= -.40011975E+03 E0= -.40011975E+03  d E =0.000000E+00
  in kB      -7.76065    -7.51638   -76.63773     0.00000    -0.00000     0.00000
  largest force 269.7 meV/Å
point 4
DAV:  19    -0.400196106241E+03   -0.30968E-06   -0.17937E-06 20008   0.216E-02
   1 F= -.40019611E+03 E0= -.40019611E+03  d E =0.000000E+00
  in kB      -4.73490    -4.43129   -60.05655     0.00000    -0.00000     0.00000
  largest force 157.6 meV/Å
point 5
DAV:  19    -0.400235569159E+03    0.10231E-06   -0.37760E-06 24208   0.196E-02
   1 F= -.40023557E+03 E0= -.40023557E+03  d E =0.000000E+00
  in kB      -4.96147    -4.97415   -45.31627     0.00000    -0.00000     0.00000
  largest force 62.4 meV/Å
point 6
DAV:  15    -0.400237472345E+03    0.45988E-06   -0.58405E-06 25464   0.274E-02
   1 F= -.40023747E+03 E0= -.40023747E+03  d E =0.000000E+00
  in kB      -6.65572    -6.69216   -40.02018     0.00000    -0.00000     0.00000
  largest force 43.8 meV/Å
point 7
DAV:  13    -0.400238648865E+03    0.12332E-05   -0.59508E-06 25448   0.288E-02
   1 F= -.40023865E+03 E0= -.40023865E+03  d E =0.000000E+00
  in kB      -6.80781    -6.52431   -42.29783     0.00000    -0.00000     0.00000
  largest force 11.4 meV/Å
point 8
DAV:  10    -0.400238687268E+03   -0.55644E-06   -0.50599E-06 22528   0.235E-02
   1 F= -.40023869E+03 E0= -.40023869E+03  d E =0.000000E+00
  in kB      -6.70909    -6.62614   -42.11215     0.00000    -0.00000     0.00000
  largest force 6.7 meV/Å
```

The last point's cell, positions and forces are:

```
  volume of cell :      534.13
      direct lattice vectors                 reciprocal lattice vectors
     0.000000000 -3.668638584  0.000000005     0.000000000 -0.272580680  0.024588488
     7.159803752  0.000000000  0.000000000     0.139668633  0.000000000 -0.000000000
     0.000000000  1.834319317 20.334719898    -0.000000000  0.000000000  0.049176974

 POSITION                                       TOTAL-FORCE (eV/Angst)
 -----------------------------------------------------------------------------------
      3.57990     -1.83432      5.23794        -0.000000      0.000000      0.000591
      5.35925      0.00000     18.36740         0.000985     -0.000000     -0.006612
      3.57990     -1.83432     16.43029        -0.000000     -0.000000     -0.002048
      5.37423      0.00000      1.04623        -0.000238      0.000000      0.000368
      0.00000     -1.83432      5.20689        -0.000000      0.000000      0.004014
      1.80056      0.00000     18.36740        -0.000985     -0.000000     -0.006612
      0.00000     -1.83432     16.26955        -0.000000     -0.000000     -0.000459
      1.78557      0.00000      1.04623         0.000238      0.000000      0.000368
      5.39211      0.00000      6.12159        -0.000191     -0.000000     -0.001089
      3.57990     -1.83432     18.97406        -0.000000     -0.000000     -0.000852
      4.90390     -1.83432     14.00852         0.000780      0.000000      0.000807
      5.87534     -1.83432      7.78599         0.001262      0.000000      0.002692
      5.34988      0.00000     15.71017        -0.000188      0.000000      0.000613
      3.57990     -1.83432      0.38979        -0.000000      0.000000      0.002464
      3.57990      0.00000      3.18449        -0.000000      0.000000      0.000774
      5.36879     -1.83432      3.15101         0.000070     -0.000000     -0.001174
      1.76770      0.00000      6.12159         0.000191     -0.000000     -0.001089
      0.00000     -1.83432     18.84885        -0.000000     -0.000000     -0.001825
      2.25590     -1.83432     14.00852        -0.000780      0.000000      0.000807
      1.28446     -1.83432      7.78599        -0.001262      0.000000      0.002692
      1.80993      0.00000     15.71017         0.000188      0.000000      0.000613
      0.00000     -1.83432      0.31000        -0.000000      0.000000      0.001335
      0.00000      0.00000      3.16351        -0.000000      0.000000      0.001841
      1.79101     -1.83432      3.15101        -0.000070     -0.000000     -0.001174
      3.57990      0.00000      9.18244        -0.000000      0.000000      0.000293
      0.00000      0.00000     12.60360        -0.000000      0.000000      0.002665
 -----------------------------------------------------------------------------------
    total drift:                                0.000000     -0.000336      0.063768
```

The table follows the longest of each kind of bond that the unstrained crystal has, which are the contacts within 1.2 times an atom's nearest distance and under 1 Å longer than the sum of the covalent radii. Together, the steps are:

| strain (%) | stress (GPa) | energy (meV/atom) | volume (Å³/atom) | space group | longest Ba–Ba (Å) | longest Ba–Ge (Å) | longest Ge–Ge (Å) | longest Ge–Ti (Å) |
| --- | --- | --- | --- | --- | --- | --- | --- | --- |
| 0.00 | 0.053 | 0.00 | 18.473 | Amm2 | 3.868 | 3.625 | 2.690 | 2.960 |
| 3.00 | 3.545 | 6.39 | 18.846 | Amm2 | 3.911 | 3.776 | 2.659 | 3.010 |
| 6.09 | 6.105 | 23.76 | 19.277 | Amm2 | 4.015 | 4.019 | 2.641 | 3.051 |
| 9.27 | 6.025 | 46.73 | 19.840 | Amm2 | 4.344 | 4.549 | 2.644 | 3.047 |
| 12.55 | 3.625 | 64.68 | 20.543 | Amm2 | 4.952 | 5.330 | 2.648 | 3.002 |

In the relaxed steps the other five stresses stay within 0.020 GPa of the unstrained cell's. The first step's rise in stress over its strain is 116.4 GPa, where the elastic tensor, calculated separately, gives 129.2 for a very small one. The work of a step is the mean of stress times volume at its two ends, times its logarithmic strain, summed over the components. Up to step 2 that comes to 23.1 meV per atom, against a rise in energy of 23.8.

The highest stress is 6.11 GPa, at step 2, so the peak lies at a strain between 3.0 and 9.3%. If the curve bends downwards, no step rises by more than the one before it, so the peak is at most 2 × 6.105 − 3.545 = 8.66 GPa. The strength is then 6.11 to 8.66 GPa. At step 3 the bond that has stretched most in proportion, which need not be the longest, is Ba–Ge, from 3.59 Å at rest to 4.54.

### The pull along [0 −1 0]

In Cartesian axes the pull is along (0.00, 1.00, 0.00). Each step adds a strain of 3% to the last cell.

Step 1:

```
point 1
DAV:  19    -0.401705193577E+03   -0.44105E-06   -0.12580E-05 23288   0.199E-02
   1 F= -.40170519E+03 E0= -.40170519E+03  d E =0.000000E+00
  in kB      -2.10745   -50.39296    -6.74998     0.00000     0.00000     0.00000
  largest force 71.7 meV/Å
point 2
DAV:  15    -0.401709264898E+03    0.11209E-06   -0.23296E-06 20064   0.157E-02
   1 F= -.40170926E+03 E0= -.40170926E+03  d E =0.000000E+00
  in kB      -7.20501   -51.43182    -6.34611     0.00000     0.00000     0.00000
  largest force 17.6 meV/Å
point 3
DAV:  10    -0.401709411197E+03   -0.74651E-08   -0.61167E-06 27528   0.237E-02
   1 F= -.40170941E+03 E0= -.40170941E+03  d E =0.000000E+00
  in kB      -8.10497   -52.50652    -7.89370     0.00000     0.00000     0.00000
  largest force 7.3 meV/Å
point 4
DAV:  12    -0.401709709610E+03   -0.11882E-07   -0.21338E-06 19944   0.188E-02
   1 F= -.40170971E+03 E0= -.40170971E+03  d E =0.000000E+00
  in kB      -7.32089   -52.21643    -7.41501     0.00000     0.00000     0.00000
  largest force 9.5 meV/Å
point 5
DAV:   8    -0.401709750226E+03   -0.85746E-06   -0.10274E-05 29848   0.323E-02
   1 F= -.40170975E+03 E0= -.40170975E+03  d E =0.000000E+00
  in kB      -7.18524   -52.00771    -7.01454     0.00000     0.00000     0.00000
  largest force 3.9 meV/Å
```

The last point's cell, positions and forces are:

```
  volume of cell :      486.50
      direct lattice vectors                 reciprocal lattice vectors
     0.000000000 -3.780807300  0.000000005     0.000000000 -0.264493776  0.027870069
     7.172379692  0.000000000  0.000000000     0.139423740  0.000000000 -0.000000000
     0.000000000  1.890403675 17.940393773    -0.000000000  0.000000000  0.055740137

 POSITION                                       TOTAL-FORCE (eV/Angst)
 -----------------------------------------------------------------------------------
      3.58619     -1.89040      5.07191        -0.000000      0.000000      0.000643
      5.36685      0.00000     15.99440         0.000142     -0.000000     -0.003928
      3.58619     -1.89040     14.06719        -0.000000      0.000000      0.000010
      5.38504      0.00000      0.94190         0.000158      0.000000      0.000828
      0.00000     -1.89040      5.00144        -0.000000      0.000000      0.001332
      1.80553      0.00000     15.99440        -0.000142     -0.000000     -0.003928
      0.00000     -1.89040     13.85546        -0.000000     -0.000000     -0.000084
      1.78734      0.00000      0.94190        -0.000158      0.000000      0.000828
      5.41097      0.00000      5.86428        -0.001097      0.000000      0.000603
      3.58619     -1.89040     16.57298        -0.000000     -0.000000     -0.000737
      4.95800     -1.89040     11.73510        -0.000181      0.000000      0.001151
      5.87487     -1.89040      7.48470         0.000296      0.000000      0.000288
      5.35629      0.00000     13.38015         0.000100      0.000000      0.000030
      3.58619     -1.89040      0.34085        -0.000000      0.000000      0.001027
      3.58619      0.00000      3.04697        -0.000000      0.000000      0.000335
      5.37417     -1.89040      3.00864        -0.000145      0.000000      0.000951
      1.76141      0.00000      5.86428         0.001097      0.000000      0.000603
      0.00000     -1.89040     16.41141        -0.000000     -0.000000     -0.001915
      2.21438     -1.89040     11.73510         0.000181      0.000000      0.001151
      1.29751     -1.89040      7.48470        -0.000296      0.000000      0.000288
      1.81609      0.00000     13.38015        -0.000100      0.000000      0.000030
      0.00000     -1.89040      0.24519        -0.000000     -0.000000     -0.000441
      0.00000      0.00000      3.01102        -0.000000     -0.000000     -0.000455
      1.79821     -1.89040      3.00864         0.000145      0.000000      0.000951
      3.58619      0.00000      8.96039        -0.000000      0.000000      0.000503
      0.00000      0.00000     10.26404        -0.000000     -0.000000     -0.000066
 -----------------------------------------------------------------------------------
    total drift:                                0.000000     -0.000533     -0.039268
```

Step 2:

```
point 1
DAV:  22    -0.401125382617E+03   -0.48586E-06   -0.47634E-06 19880   0.134E-02
   1 F= -.40112538E+03 E0= -.40112538E+03  d E =0.000000E+00
  in kB      -1.22026   -86.58837   -10.02154     0.00000     0.00000     0.00000
  largest force 96.0 meV/Å
point 2
DAV:  14    -0.401134145263E+03   -0.11190E-05   -0.11229E-05 29328   0.343E-02
   1 F= -.40113415E+03 E0= -.40113415E+03  d E =0.000000E+00
  in kB      -8.59783   -87.62273    -6.54800     0.00000     0.00000     0.00000
  largest force 32.9 meV/Å
point 3
DAV:  13    -0.401135425105E+03   -0.54530E-06   -0.26551E-06 20376   0.218E-02
   1 F= -.40113543E+03 E0= -.40113543E+03  d E =0.000000E+00
  in kB      -7.31313   -87.80187    -7.26685     0.00000     0.00000     0.00000
  largest force 13.6 meV/Å
point 4
DAV:  10    -0.401135542985E+03    0.12043E-06   -0.19869E-06 18816   0.232E-02
   1 F= -.40113554E+03 E0= -.40113554E+03  d E =0.000000E+00
  in kB      -7.57039   -88.13567    -7.44977     0.00000     0.00000     0.00000
  largest force 10.9 meV/Å
point 5
DAV:  12    -0.401135243787E+03   -0.19563E-06   -0.11946E-05 28280   0.466E-02
   1 F= -.40113524E+03 E0= -.40113524E+03  d E =0.000000E+00
  in kB      -5.60021   -86.73556    -5.14450     0.00000     0.00000     0.00000
  largest force 30.8 meV/Å
point 6
DAV:  12    -0.401135649359E+03    0.11201E-05   -0.64960E-06 23920   0.378E-02
   1 F= -.40113565E+03 E0= -.40113565E+03  d E =0.000000E+00
  in kB      -7.00022   -87.63463    -6.72771     0.00000     0.00000     0.00000
  largest force 3.2 meV/Å
```

The last point's cell, positions and forces are:

```
  volume of cell :      492.30
      direct lattice vectors                 reciprocal lattice vectors
     0.000000000 -3.894231500  0.000000005     0.000000000 -0.256790075  0.028119812
     7.109636166  0.000000000  0.000000000     0.140654174  0.000000000 -0.000000000
     0.000000000  1.947115775 17.781058078    -0.000000000  0.000000000  0.056239623

 POSITION                                       TOTAL-FORCE (eV/Angst)
 -----------------------------------------------------------------------------------
      3.55482     -1.94712      5.04013        -0.000000      0.000000      0.000777
      5.32140      0.00000     15.86374        -0.000334     -0.000000     -0.002844
      3.55482     -1.94712     13.92949        -0.000000      0.000000      0.003177
      5.34063      0.00000      0.91746         0.000893     -0.000000     -0.000454
      0.00000     -1.94712      4.95739        -0.000000      0.000000      0.000802
      1.78824      0.00000     15.86374         0.000334     -0.000000     -0.002844
      0.00000     -1.94712     13.72375        -0.000000     -0.000000     -0.003198
      1.76900      0.00000      0.91746        -0.000893     -0.000000     -0.000454
      5.36025      0.00000      5.80510        -0.000759     -0.000000     -0.000252
      3.55482     -1.94712     16.42555        -0.000000     -0.000000     -0.000260
      4.94834     -1.94712     11.63792         0.000097     -0.000000     -0.000943
      5.80168     -1.94712      7.40491         0.000263      0.000000      0.001655
      5.31688      0.00000     13.26228        -0.000235      0.000000      0.001235
      3.55482     -1.94712      0.34636        -0.000000      0.000000      0.001207
      3.55482      0.00000      3.02516        -0.000000      0.000000      0.001088
      5.32256     -1.94712      2.98320         0.000024      0.000000      0.001123
      1.74939      0.00000      5.80510         0.000759     -0.000000     -0.000252
      0.00000     -1.94712     16.26819        -0.000000     -0.000000     -0.000783
      2.16130     -1.94712     11.63792        -0.000097     -0.000000     -0.000943
      1.30796     -1.94712      7.40491        -0.000263      0.000000      0.001655
      1.79276      0.00000     13.26228         0.000235      0.000000      0.001235
      0.00000     -1.94712      0.25230        -0.000000      0.000000      0.000207
      0.00000      0.00000      2.99073        -0.000000      0.000000      0.000922
      1.78708     -1.94712      2.98320        -0.000024      0.000000      0.001123
      3.55482      0.00000      8.90631        -0.000000     -0.000000     -0.001009
      0.00000      0.00000     10.15497        -0.000000     -0.000000     -0.001968
 -----------------------------------------------------------------------------------
    total drift:                                0.000000      0.002467     -0.013104
```

Step 3:

```
point 1
DAV:  19    -0.400249235376E+03   -0.10836E-05   -0.95118E-06 21456   0.356E-02
   1 F= -.40024924E+03 E0= -.40024924E+03  d E =0.000000E+00
  in kB      -1.73827  -114.99936    -8.88979     0.00000     0.00000     0.00000
  largest force 83.0 meV/Å
point 2
DAV:  17    -0.400256055427E+03   -0.26060E-06   -0.36668E-06 22968   0.182E-02
   1 F= -.40025606E+03 E0= -.40025606E+03  d E =0.000000E+00
  in kB      -8.86095  -116.96799    -6.69210     0.00000     0.00000     0.00000
  largest force 29.3 meV/Å
point 3
DAV:  13    -0.400257126376E+03   -0.34626E-07   -0.41888E-06 22160   0.237E-02
   1 F= -.40025713E+03 E0= -.40025713E+03  d E =0.000000E+00
  in kB      -7.11604  -116.74120    -7.10642     0.00000     0.00000     0.00000
  largest force 15.0 meV/Å
point 4
DAV:   9    -0.400257289717E+03   -0.12809E-05   -0.57876E-06 25000   0.308E-02
   1 F= -.40025729E+03 E0= -.40025729E+03  d E =0.000000E+00
  in kB      -6.86734  -116.41338    -6.70358     0.00000     0.00000     0.00000
  largest force 5.7 meV/Å
```

The last point's cell, positions and forces are:

```
  volume of cell :      498.01
      direct lattice vectors                 reciprocal lattice vectors
     0.000000000 -4.011058400  0.000000000     0.000000000 -0.249310755  0.028362223
     7.042860185  0.000000000  0.000000000     0.141987768  0.000000000 -0.000000000
     0.000000000  2.005529200 17.629083411    -0.000000000  0.000000000  0.056724447

 POSITION                                       TOTAL-FORCE (eV/Angst)
 -----------------------------------------------------------------------------------
      3.52143     -2.00553      5.01930        -0.000000      0.000000      0.002169
      5.27374      0.00000     15.74189         0.000909      0.000000      0.001757
      3.52143     -2.00553     13.80117        -0.000000      0.000000      0.005668
      5.28952      0.00000      0.89939         0.000048     -0.000000      0.000380
      0.00000     -2.00553      4.91200        -0.000000     -0.000000     -0.001894
      1.76912      0.00000     15.74189        -0.000909     -0.000000      0.001757
      0.00000     -2.00553     13.60398        -0.000000      0.000000     -0.001633
      1.75334      0.00000      0.89939        -0.000048      0.000000      0.000380
      5.30860     -0.00000      5.73776         0.000614      0.000000     -0.000970
      3.52143     -2.00553     16.28998        -0.000000     -0.000000      0.000339
      4.92499     -2.00553     11.53543        -0.002725     -0.000000     -0.004585
      5.72351     -2.00553      7.32686         0.000645     -0.000000      0.002068
      5.27124      0.00000     13.15083        -0.000215      0.000000     -0.000455
      3.52143     -2.00553      0.35018        -0.000000      0.000000      0.001028
      3.52143     -0.00000      3.01132        -0.000000     -0.000000     -0.001489
      5.26585     -2.00553      2.95784        -0.000023      0.000000      0.002028
      1.73426     -0.00000      5.73776        -0.000614     -0.000000     -0.000970
      0.00000     -2.00553     16.14261        -0.000000     -0.000000     -0.002175
      2.11787     -2.00553     11.53543         0.002725     -0.000000     -0.004585
      1.31935     -2.00553      7.32686        -0.000645      0.000000      0.002068
      1.77162      0.00000     13.15083         0.000215      0.000000     -0.000455
      0.00000     -2.00553      0.26207        -0.000000      0.000000     -0.000611
      0.00000      0.00000      2.97009        -0.000000     -0.000000     -0.000028
      1.77701     -2.00553      2.95784         0.000023      0.000000      0.002028
      3.52143      0.00000      8.84340        -0.000000      0.000000     -0.003099
      0.00000      0.00000     10.05345        -0.000000     -0.000000      0.001279
 -----------------------------------------------------------------------------------
    total drift:                                0.000000     -0.001948      0.009517
```

Step 4:

```
point 1
DAV:  24    -0.399141124164E+03   -0.57432E-06   -0.90720E-06 23072   0.252E-02
   1 F= -.39914112E+03 E0= -.39914112E+03  d E =0.000000E+00
  in kB      -4.05397  -135.35701    -7.78495     0.00000     0.00000     0.00000
  largest force 65.7 meV/Å
point 2
DAV:  15    -0.399146402863E+03    0.72924E-06   -0.48869E-06 22448   0.249E-02
   1 F= -.39914640E+03 E0= -.39914640E+03  d E =0.000000E+00
  in kB      -7.32118  -135.95184    -6.65321     0.00000     0.00000     0.00000
  largest force 24.0 meV/Å
point 3
DAV:  11    -0.399146878912E+03    0.43160E-06   -0.80275E-06 26872   0.358E-02
   1 F= -.39914688E+03 E0= -.39914688E+03  d E =0.000000E+00
  in kB      -6.65531  -135.70326    -6.54919     0.00000     0.00000     0.00000
  largest force 6.7 meV/Å
point 4
DAV:  10    -0.399146789232E+03    0.64948E-06   -0.63150E-06 24688   0.289E-02
   1 F= -.39914679E+03 E0= -.39914679E+03  d E =0.000000E+00
  in kB      -7.19847  -136.02376    -6.96146     0.00000     0.00000     0.00000
  largest force 6.2 meV/Å
```

The last point's cell, positions and forces are:

```
  volume of cell :      503.48
      direct lattice vectors                 reciprocal lattice vectors
     0.000000000 -4.131390200 -0.000000000     0.000000000 -0.242049274  0.028503639
     6.947360877  0.000000000  0.000000000     0.143939550  0.000000000 -0.000000000
     0.000000000  2.065695100 17.541619684     0.000000000 -0.000000000  0.057007279

 POSITION                                       TOTAL-FORCE (eV/Angst)
 -----------------------------------------------------------------------------------
      3.47368     -2.06570      5.01227        -0.000000      0.000000      0.005429
      5.20041     -0.00000     15.67621        -0.001232      0.000000     -0.003774
      3.47368     -2.06570     13.73850        -0.000000      0.000000      0.001652
      5.21712     -0.00000      0.87852         0.000228      0.000000      0.002286
      0.00000     -2.06570      4.88280        -0.000000     -0.000000      0.005830
      1.74695     -0.00000     15.67621         0.001232     -0.000000     -0.003774
      0.00000     -2.06570     13.53828        -0.000000     -0.000000     -0.006188
      1.73024     -0.00000      0.87852        -0.000228      0.000000      0.002286
      5.23810      0.00000      5.69048         0.001212     -0.000000     -0.000918
      3.47368     -2.06570     16.22352        -0.000000     -0.000000     -0.001712
      4.86352     -2.06570     11.47935         0.000549      0.000000     -0.000001
      5.63122     -2.06570      7.28613         0.000683     -0.000000     -0.000406
      5.20295     -0.00000     13.09524        -0.000019     -0.000000      0.000880
      3.47368     -2.06570      0.33487        -0.000000     -0.000000     -0.000141
      3.47368      0.00000      2.99814        -0.000000     -0.000000     -0.000601
      5.18776     -2.06570      2.93457         0.000036     -0.000000      0.000841
      1.70926      0.00000      5.69048        -0.001212      0.000000     -0.000918
      0.00000     -2.06570     16.07759        -0.000000     -0.000000     -0.001264
      2.08384     -2.06570     11.47935        -0.000549      0.000000     -0.000001
      1.31615     -2.06570      7.28613        -0.000683      0.000000     -0.000406
      1.74441     -0.00000     13.09524         0.000019      0.000000      0.000880
      0.00000     -2.06570      0.27559        -0.000000     -0.000000     -0.000455
      0.00000      0.00000      2.95637        -0.000000     -0.000000     -0.000026
      1.75960     -2.06570      2.93457        -0.000036      0.000000      0.000841
      3.47368     -0.00000      8.79426        -0.000000     -0.000000      0.000594
      0.00000      0.00000     10.00463        -0.000000     -0.000000     -0.000937
 -----------------------------------------------------------------------------------
    total drift:                                0.000000     -0.000975      0.006934
```

Step 5:

```
point 1
DAV:  30    -0.397936625607E+03    0.85425E-06   -0.23752E-06 21120   0.269E-02
   1 F= -.39793663E+03 E0= -.39793663E+03  d E =0.000000E+00
  in kB      -7.21931  -135.69690    -7.15326     0.00000     0.00000     0.00000
  largest force 176.0 meV/Å
point 2
DAV:  17    -0.397950619051E+03   -0.51834E-07   -0.19714E-06 19032   0.171E-02
   1 F= -.39795062E+03 E0= -.39795062E+03  d E =0.000000E+00
  in kB      -7.29282  -135.54686    -6.54948     0.00000     0.00000     0.00000
  largest force 30.8 meV/Å
point 3
DAV:  13    -0.397951389009E+03   -0.15512E-06   -0.39457E-06 20664   0.227E-02
   1 F= -.39795139E+03 E0= -.39795139E+03  d E =0.000000E+00
  in kB      -6.65910  -134.98737    -6.70500     0.00000     0.00000     0.00000
  largest force 13.4 meV/Å
point 4
DAV:  10    -0.397951426748E+03    0.11695E-05   -0.48082E-06 22544   0.257E-02
   1 F= -.39795143E+03 E0= -.39795143E+03  d E =0.000000E+00
  in kB      -7.14279  -135.27443    -6.86407     0.00000     0.00000     0.00000
  largest force 6.0 meV/Å
```

The last point's cell, positions and forces are:

```
  volume of cell :      505.78
      direct lattice vectors                 reciprocal lattice vectors
     0.000000000 -4.255331900  0.000000006     0.000000000 -0.234999296  0.028484986
     6.771329168  0.000000000  0.000000000     0.147681493  0.000000000 -0.000000000
     0.000000000  2.127665975 17.553107207    -0.000000000  0.000000000  0.056969971

 POSITION                                       TOTAL-FORCE (eV/Angst)
 -----------------------------------------------------------------------------------
      3.38566     -2.12767      5.02822        -0.000000      0.000000      0.003377
      5.07545      0.00000     15.68877         0.001140     -0.000000     -0.001785
      3.38566     -2.12767     13.77795        -0.000000     -0.000000     -0.001703
      5.09037      0.00000      0.86608         0.000169      0.000000      0.002667
      0.00000     -2.12767      4.87721        -0.000000      0.000000      0.000219
      1.69588      0.00000     15.68877        -0.001140     -0.000000     -0.001785
      0.00000     -2.12767     13.57722        -0.000000     -0.000000     -0.002887
      1.68096      0.00000      0.86608        -0.000169      0.000000      0.002667
      5.11026      0.00000      5.67348         0.000198     -0.000000     -0.000776
      3.38566     -2.12767     16.26572        -0.000000      0.000000      0.001464
      4.72646     -2.12767     11.48640        -0.004971      0.000000      0.003302
      5.47815     -2.12767      7.29794         0.000894      0.000000      0.001209
      5.06801      0.00000     13.11885        -0.000644     -0.000000     -0.000206
      3.38566     -2.12767      0.31938        -0.000000     -0.000000     -0.002485
      3.38566      0.00000      2.99363        -0.000000      0.000000      0.000691
      5.05242     -2.12767      2.90727        -0.000231     -0.000000     -0.000740
      1.66107      0.00000      5.67348        -0.000198     -0.000000     -0.000776
      0.00000     -2.12767     16.13522        -0.000000     -0.000000     -0.002122
      2.04487     -2.12767     11.48640         0.004971      0.000000      0.003302
      1.29318     -2.12767      7.29794        -0.000894      0.000000      0.001209
      1.70332      0.00000     13.11885         0.000644     -0.000000     -0.000206
      0.00000     -2.12767      0.26292        -0.000000     -0.000000     -0.000313
      0.00000      0.00000      2.95810        -0.000000      0.000000      0.000191
      1.71890     -2.12767      2.90727         0.000231     -0.000000     -0.000740
      3.38566      0.00000      8.76753        -0.000000     -0.000000     -0.000381
      0.00000      0.00000     10.01398        -0.000000     -0.000000     -0.003394
 -----------------------------------------------------------------------------------
    total drift:                                0.000000      0.000304      0.022518
```

Step 6:

```
point 1
DAV:  25    -0.396732602114E+03   -0.62136E-06   -0.46135E-06 22528   0.129E-02
   1 F= -.39673260E+03 E0= -.39673260E+03  d E =0.000000E+00
  in kB      -3.24289  -118.01747    -7.90090     0.00000     0.00000     0.00000
  largest force 106.8 meV/Å
point 2
DAV:  17    -0.396747185967E+03   -0.50457E-06   -0.21857E-06 19864   0.182E-02
   1 F= -.39674719E+03 E0= -.39674719E+03  d E =0.000000E+00
  in kB      -5.72139  -125.20147    -7.45370     0.00000     0.00000     0.00000
  largest force 50.2 meV/Å
point 3
DAV:  22    -0.396747185286E+03   -0.10295E-05   -0.56734E-06 20128   0.167E-02
   1 F= -.39674719E+03 E0= -.39674719E+03  d E =0.000000E+00
  in kB      -5.73438  -125.21002    -7.46072     0.00000     0.00000     0.00000
  largest force 51.2 meV/Å
point 4
DAV:  15    -0.396749932366E+03    0.63916E-06   -0.17361E-06 19352   0.172E-02
   1 F= -.39674993E+03 E0= -.39674993E+03  d E =0.000000E+00
  in kB      -5.69630  -128.10598    -7.40051     0.00000     0.00000     0.00000
  largest force 21.5 meV/Å
point 5
DAV:  15    -0.396746890100E+03    0.38204E-06   -0.50729E-06 22120   0.203E-02
   1 F= -.39674689E+03 E0= -.39674689E+03  d E =0.000000E+00
  in kB      -9.34981  -132.28097    -5.21393     0.00000     0.00000     0.00000
  largest force 26.1 meV/Å
point 6
DAV:  14    -0.396750549464E+03    0.10984E-06   -0.88063E-06 28912   0.262E-02
   1 F= -.39675055E+03 E0= -.39675055E+03  d E =0.000000E+00
  in kB      -6.65583  -129.63999    -6.91573     0.00000     0.00000     0.00000
  largest force 4.5 meV/Å
```

The last point's cell, positions and forces are:

```
  volume of cell :      506.22
      direct lattice vectors                 reciprocal lattice vectors
     0.000000000 -4.382991900  0.000000006     0.000000000 -0.228154654  0.028476242
     6.577862043  0.000000000  0.000000000     0.152025079  0.000000000 -0.000000000
     0.000000000  2.191495975 17.558496956    -0.000000000  0.000000000  0.056952483

 POSITION                                       TOTAL-FORCE (eV/Angst)
 -----------------------------------------------------------------------------------
      3.28893     -2.19150      5.04011        -0.000000     -0.000000     -0.000583
      4.93021      0.00000     15.68231         0.000175     -0.000000     -0.000454
      3.28893     -2.19150     13.79243        -0.000000     -0.000000     -0.002125
      4.94350      0.00000      0.86002         0.000096     -0.000000     -0.000241
      0.00000     -2.19150      4.88019        -0.000000      0.000000      0.002231
      1.64766      0.00000     15.68231        -0.000175     -0.000000     -0.000454
      0.00000     -2.19150     13.58510        -0.000000      0.000000      0.000715
      1.63437      0.00000      0.86002        -0.000096     -0.000000     -0.000241
      4.96336      0.00000      5.69763        -0.001349     -0.000000     -0.004247
      3.28893     -2.19150     16.27603        -0.000000      0.000000      0.003171
      4.60171     -2.19150     11.48402        -0.000153      0.000000      0.001549
      5.29704     -2.19150      7.30140         0.001078     -0.000000     -0.000172
      4.91462      0.00000     13.11056        -0.001747     -0.000000     -0.000388
      3.28893     -2.19150      0.32066        -0.000000     -0.000000     -0.002307
      3.28893      0.00000      3.01004        -0.000000      0.000000      0.000566
      4.90280     -2.19150      2.88199        -0.000357      0.000000      0.001768
      1.61450      0.00000      5.69763         0.001349     -0.000000     -0.004247
      0.00000     -2.19150     16.14082        -0.000000      0.000000      0.003957
      1.97615     -2.19150     11.48402         0.000153      0.000000      0.001549
      1.28082     -2.19150      7.30140        -0.001078     -0.000000     -0.000172
      1.66324      0.00000     13.11056         0.001747     -0.000000     -0.000388
      0.00000     -2.19150      0.27688        -0.000000     -0.000000     -0.000297
      0.00000      0.00000      2.97521        -0.000000      0.000000      0.000173
      1.67507     -2.19150      2.88199         0.000357      0.000000      0.001768
      3.28893      0.00000      8.77169        -0.000000      0.000000      0.002542
      0.00000      0.00000     10.01380        -0.000000     -0.000000     -0.003675
 -----------------------------------------------------------------------------------
    total drift:                                0.000000      0.000560     -0.011222
```

The table follows the longest of each kind of bond that the unstrained crystal has, which are the contacts within 1.2 times an atom's nearest distance and under 1 Å longer than the sum of the covalent radii. Together, the steps are:

| strain (%) | stress (GPa) | energy (meV/atom) | volume (Å³/atom) | space group | longest Ba–Ba (Å) | longest Ba–Ge (Å) | longest Ge–Ge (Å) | longest Ge–Ti (Å) |
| --- | --- | --- | --- | --- | --- | --- | --- | --- |
| 0.00 | 0.067 | 0.00 | 18.473 | Amm2 | 3.868 | 3.625 | 2.690 | 2.960 |
| 3.00 | 4.557 | 8.10 | 18.711 | Amm2 | 3.816 | 3.627 | 2.744 | 2.927 |
| 6.09 | 8.127 | 30.18 | 18.934 | Amm2 | 3.894 | 3.632 | 2.787 | 2.891 |
| 9.27 | 11.012 | 63.96 | 19.154 | Amm2 | 4.011 | 3.639 | 2.807 | 2.874 |
| 12.55 | 12.980 | 106.67 | 19.365 | Amm2 | 4.131 | 3.662 | 2.780 | 2.915 |
| 15.93 | 12.908 | 152.65 | 19.453 | Amm2 | 4.255 | 3.704 | 2.736 | 2.949 |
| 19.41 | 12.345 | 198.84 | 19.470 | Amm2 | 4.383 | 3.726 | 2.770 | 2.987 |

In the relaxed steps the other five stresses stay within 0.032 GPa of the unstrained cell's. The first step's rise in stress over its strain is 149.7 GPa, where the elastic tensor, calculated separately, gives 159.7 for a very small one. The work of a step is the mean of stress times volume at its two ends, times its logarithmic strain, summed over the components. Up to step 4 that comes to 105.8 meV per atom, against a rise in energy of 106.7.

The highest stress is 12.98 GPa, at step 4, so the peak lies at a strain between 9.3 and 15.9%. If the curve bends downwards, no step rises by more than the one before it, so the peak is at most 2 × 12.980 − 11.012 = 14.95 GPa. The strength is then 12.98 to 14.95 GPa. At step 5 the bond that has stretched most in proportion, which need not be the longest, is Ba–Ba, from 3.67 Å at rest to 4.26.

### The pull along [1 0 0]

In Cartesian axes the pull is along (1.00, 0.00, 0.00). Each step adds a strain of 3% to the last cell. At step 11 the stress fell when the relaxation started from the guess, so that run is set aside, and from that step on the listings are of runs without one.

Step 1:

```
point 1
DAV:  21    -0.401729827399E+03   -0.34957E-06   -0.36165E-06 19776   0.181E-02
   1 F= -.40172983E+03 E0= -.40172983E+03  d E =0.000000E+00
  in kB     -43.56813    -1.42922    -7.81097     0.00000     0.00000     0.00000
  largest force 100.4 meV/Å
point 2
DAV:  14    -0.401736085422E+03    0.10317E-06   -0.12199E-05 27464   0.433E-02
   1 F= -.40173609E+03 E0= -.40173609E+03  d E =0.000000E+00
  in kB     -45.86405    -7.60885    -7.41453     0.00000     0.00000     0.00000
  largest force 33.7 meV/Å
point 3
DAV:  10    -0.401736550167E+03    0.41789E-06   -0.84481E-06 28768   0.297E-02
   1 F= -.40173655E+03 E0= -.40173655E+03  d E =0.000000E+00
  in kB     -45.80769    -7.47831    -7.34262     0.00000     0.00000     0.00000
  largest force 14.1 meV/Å
point 4
DAV:  11    -0.401736573938E+03   -0.87355E-06   -0.19398E-06 18864   0.226E-02
   1 F= -.40173657E+03 E0= -.40173657E+03  d E =0.000000E+00
  in kB     -45.35276    -6.82109    -6.69944     0.00000     0.00000     0.00000
  largest force 3.3 meV/Å
```

The last point's cell, positions and forces are:

```
  volume of cell :      487.15
      direct lattice vectors                 reciprocal lattice vectors
     0.000000000 -3.638692409 -0.000000000     0.000000000 -0.274823999  0.027859884
     7.459728400  0.000000000  0.000000000     0.134053138  0.000000000 -0.000000000
     0.000000000  1.819346205 17.946952143     0.000000000 -0.000000000  0.055719767

 POSITION                                       TOTAL-FORCE (eV/Angst)
 -----------------------------------------------------------------------------------
      3.72986     -1.81935      5.06615         0.000000     -0.000000     -0.001332
      5.57744     -0.00000     16.00886         0.002805     -0.000000     -0.001804
      3.72986     -1.81935     14.06019         0.000000      0.000000     -0.002427
      5.59879     -0.00000      0.94886         0.000296     -0.000000      0.001394
      0.00000     -1.81935      5.01156         0.000000      0.000000     -0.000914
      1.88228     -0.00000     16.00886        -0.002805     -0.000000     -0.001804
      0.00000     -1.81935     13.85493         0.000000      0.000000      0.000555
      1.86094     -0.00000      0.94886        -0.000296      0.000000      0.001394
      5.63375     -0.00000      5.86488         0.000460     -0.000000      0.000898
      3.72986     -1.81935     16.56681         0.000000     -0.000000      0.000195
      5.10392     -1.81935     11.71688        -0.000711      0.000000      0.000139
      6.16283     -1.81935      7.51450         0.000936     -0.000000      0.000720
      5.57035     -0.00000     13.39358        -0.001593      0.000000      0.000660
      3.72986     -1.81935      0.35850         0.000000     -0.000000     -0.000821
      3.72986      0.00000      3.04470         0.000000     -0.000000     -0.000161
      5.59351     -1.81935      3.01861        -0.000564      0.000000     -0.001191
      1.82598     -0.00000      5.86488        -0.000460     -0.000000      0.000898
      0.00000     -1.81935     16.39881         0.000000      0.000000      0.002180
      2.35581     -1.81935     11.71688         0.000711      0.000000      0.000139
      1.29690     -1.81935      7.51450        -0.000936     -0.000000      0.000720
      1.88938     -0.00000     13.39358         0.001593     -0.000000      0.000660
      0.00000     -1.81935      0.24659         0.000000      0.000000     -0.000488
      0.00000      0.00000      2.99981         0.000000     -0.000000      0.000715
      1.86622     -1.81935      3.01861         0.000564      0.000000     -0.001191
      3.72986     -0.00000      8.91465         0.000000     -0.000000      0.000091
      0.00000     -0.00000     10.29027         0.000000      0.000000      0.000772
 -----------------------------------------------------------------------------------
    total drift:                                0.000000      0.000650     -0.025948
```

Step 2:

```
point 1
DAV:  23    -0.401230425287E+03    0.56971E-06   -0.95245E-06 20800   0.202E-02
   1 F= -.40123043E+03 E0= -.40123043E+03  d E =0.000000E+00
  in kB     -74.19047    -2.69525    -8.66636     0.00000     0.00000     0.00000
  largest force 88.7 meV/Å
point 2
DAV:  15    -0.401239308929E+03    0.58069E-07   -0.99306E-06 28624   0.394E-02
   1 F= -.40123931E+03 E0= -.40123931E+03  d E =0.000000E+00
  in kB     -75.27755    -7.55179    -7.66323     0.00000     0.00000     0.00000
  largest force 30.7 meV/Å
point 3
DAV:  13    -0.401240727866E+03   -0.58553E-06   -0.28192E-06 20384   0.221E-02
   1 F= -.40124073E+03 E0= -.40124073E+03  d E =0.000000E+00
  in kB     -74.26865    -7.15338    -6.83853     0.00000    -0.00000     0.00000
  largest force 18.5 meV/Å
point 4
DAV:  12    -0.401241069865E+03   -0.61792E-06   -0.44408E-06 22384   0.218E-02
   1 F= -.40124107E+03 E0= -.40124107E+03  d E =0.000000E+00
  in kB     -73.62255    -7.21979    -6.91023     0.00000    -0.00000     0.00000
  largest force 8.2 meV/Å
```

The last point's cell, positions and forces are:

```
  volume of cell :      494.08
      direct lattice vectors                 reciprocal lattice vectors
     0.000000000 -3.617556282 -0.000000005     0.000000000 -0.276429701  0.028128561
     7.683520300  0.000000000  0.000000000     0.130148677  0.000000000 -0.000000000
     0.000000000  1.808778116 17.775526789     0.000000000 -0.000000000  0.056257123

 POSITION                                       TOTAL-FORCE (eV/Angst)
 -----------------------------------------------------------------------------------
      3.84176     -1.80878      5.02670         0.000000      0.000000     -0.001971
      5.74232     -0.00000     15.87517         0.003361      0.000000     -0.001723
      3.84176     -1.80878     13.87037         0.000000     -0.000000      0.000286
      5.76091     -0.00000      0.93102        -0.003015      0.000000     -0.001461
      0.00000     -1.80878      4.97191         0.000000     -0.000000      0.000161
      1.94120     -0.00000     15.87517        -0.003361      0.000000     -0.001723
      0.00000     -1.80878     13.69154        -0.000000     -0.000000      0.004468
      1.92261     -0.00000      0.93102         0.003015      0.000000     -0.001461
      5.80530     -0.00000      5.80618         0.004437     -0.000000      0.001659
      3.84176     -1.80878     16.38202        -0.000000     -0.000000      0.000136
      5.31464     -1.80878     11.61684        -0.001001      0.000000     -0.004503
      6.36195     -1.80878      7.45437         0.001800      0.000000     -0.004206
      5.75767     -0.00000     13.28220        -0.002726     -0.000000      0.005344
      3.84176     -1.80878      0.36070         0.000000      0.000000     -0.001499
      3.84176     -0.00000      3.00829         0.000000     -0.000000      0.002575
      5.76022     -1.80878      2.99469         0.001254      0.000000     -0.000518
      1.87822     -0.00000      5.80618        -0.004437     -0.000000      0.001659
      0.00000     -1.80878     16.22801         0.000000      0.000000     -0.002053
      2.36888     -1.80878     11.61684         0.001001      0.000000     -0.004503
      1.32157     -1.80878      7.45437        -0.001800      0.000000     -0.004206
      1.92585     -0.00000     13.28220         0.002726     -0.000000      0.005344
      0.00000     -1.80878      0.25412         0.000000     -0.000000      0.001057
      0.00000     -0.00000      2.95570         0.000000     -0.000000      0.000179
      1.92330     -1.80878      2.99469        -0.001254      0.000000     -0.000518
      3.84176     -0.00000      8.85003        -0.000000     -0.000000      0.008199
      0.00000     -0.00000     10.18331         0.000000      0.000000     -0.000720
 -----------------------------------------------------------------------------------
    total drift:                                0.000000      0.001526      0.032041
```

Step 3:

```
point 1
DAV:  24    -0.400536528011E+03    0.52650E-06   -0.53774E-06 20440   0.202E-02
   1 F= -.40053653E+03 E0= -.40053653E+03  d E =0.000000E+00
  in kB     -93.02274    -4.60398    -8.83586     0.00000     0.00000     0.00000
  largest force 111.3 meV/Å
point 2
DAV:  16    -0.400548005096E+03    0.40326E-06   -0.49644E-06 23360   0.311E-02
   1 F= -.40054801E+03 E0= -.40054801E+03  d E =0.000000E+00
  in kB     -91.52315    -7.69409    -6.69315     0.00000    -0.00000     0.00000
  largest force 33.1 meV/Å
point 3
DAV:  12    -0.400548714935E+03   -0.12278E-05   -0.38295E-06 21312   0.264E-02
   1 F= -.40054871E+03 E0= -.40054871E+03  d E =0.000000E+00
  in kB     -91.28652    -6.80966    -6.84163     0.00000     0.00000     0.00000
  largest force 13.0 meV/Å
point 4
DAV:  10    -0.400548789855E+03    0.52924E-06   -0.11137E-05 30984   0.349E-02
   1 F= -.40054879E+03 E0= -.40054879E+03  d E =0.000000E+00
  in kB     -91.06704    -6.93978    -6.82730     0.00000    -0.00000     0.00000
  largest force 11.2 meV/Å
point 5
DAV:  33    -0.400548790075E+03    0.42666E-07   -0.96592E-06 28080   0.366E-02
   1 F= -.40054879E+03 E0= -.40054879E+03  d E =0.000000E+00
  in kB     -91.06066    -7.06778    -6.90355     0.00000     0.00000     0.00000
  largest force 6.8 meV/Å
```

The last point's cell, positions and forces are:

```
  volume of cell :      499.74
      direct lattice vectors                 reciprocal lattice vectors
     0.000000000 -3.614256200  0.000000000     0.000000000 -0.276682101  0.028618292
     7.914025900  0.000000000  0.000000000     0.126357939  0.000000000 -0.000000000
     0.000000000  1.807128100 17.471342900    -0.000000000  0.000000000  0.057236585

 POSITION                                       TOTAL-FORCE (eV/Angst)
 -----------------------------------------------------------------------------------
      3.95701     -1.80713      4.97982        -0.000000     -0.000000     -0.000680
      5.93156      0.00000     15.65547         0.006483      0.000000     -0.001960
      3.95701     -1.80713     13.47101        -0.000000     -0.000000      0.004279
      5.90547      0.00000      0.90639        -0.005435     -0.000000      0.001250
      0.00000     -1.80713      4.90697        -0.000000      0.000000      0.001414
      1.98246      0.00000     15.65547        -0.006483      0.000000     -0.001960
      0.00000     -1.80713     13.38265        -0.000000     -0.000000      0.001716
      2.00856      0.00000      0.90639         0.005435      0.000000      0.001250
      5.96545     -0.00000      5.70980        -0.002955     -0.000000      0.000661
      3.95701     -1.80713     16.01494        -0.000000     -0.000000      0.001799
      5.68452     -1.80713     11.42845        -0.000909      0.000000     -0.001994
      6.51447     -1.80713      7.33298        -0.002604     -0.000000     -0.001692
      5.95050     -0.00000     13.08769         0.002607     -0.000000     -0.002622
      3.95701     -1.80713      0.33288        -0.000000     -0.000000     -0.000674
      3.95701     -0.00000      2.96635        -0.000000     -0.000000      0.003328
      5.92507     -1.80713      2.95131        -0.001260      0.000000      0.000463
      1.94858     -0.00000      5.70980         0.002955     -0.000000      0.000661
      0.00000     -1.80713     15.93436        -0.000000     -0.000000     -0.000272
      2.22950     -1.80713     11.42845         0.000909      0.000000     -0.001994
      1.39955     -1.80713      7.33298         0.002604      0.000000     -0.001692
      1.96353     -0.00000     13.08769        -0.002607      0.000000     -0.002622
      0.00000     -1.80713      0.27510        -0.000000      0.000000      0.000235
      0.00000      0.00000      2.89746        -0.000000      0.000000      0.000575
      1.98896     -1.80713      2.95131         0.001260      0.000000      0.000463
      3.95701      0.00000      8.85929        -0.000000     -0.000000     -0.000934
      0.00000     -0.00000      9.91585        -0.000000     -0.000000      0.001001
 -----------------------------------------------------------------------------------
    total drift:                                0.000000      0.000989      0.029493
```

Step 4:

```
point 1
DAV:  26    -0.399591477562E+03   -0.10112E-05   -0.97386E-06 23288   0.182E-02
   1 F= -.39959148E+03 E0= -.39959148E+03  d E =0.000000E+00
  in kB    -123.82077   -19.10030   -23.62738     0.00000     0.00000     0.00000
  largest force 209.4 meV/Å
point 2
DAV:  19    -0.399676194213E+03   -0.95892E-06   -0.27034E-06 20032   0.232E-02
   1 F= -.39967619E+03 E0= -.39967619E+03  d E =0.000000E+00
  in kB    -110.44793    -3.56495    -9.83111     0.00000     0.00000    -0.00000
  largest force 88.8 meV/Å
point 3
DAV:  25    -0.399754460998E+03    0.47321E-06   -0.14910E-06 20160   0.123E-02
   1 F= -.39975446E+03 E0= -.39975446E+03  d E =0.000000E+00
  in kB    -101.91645    -2.42446    -6.40620     0.00000     0.00000     0.00000
  largest force 242.5 meV/Å
point 4
DAV:  25    -0.399867816643E+03   -0.22547E-06   -0.54207E-07 17808   0.991E-03
   1 F= -.39986782E+03 E0= -.39986782E+03  d E =0.000000E+00
  in kB     -96.44465    -3.96992    -3.80323     0.00000     0.00000     0.00000
  largest force 280.1 meV/Å
point 5
DAV:  21    -0.399947734584E+03   -0.55345E-06   -0.10992E-06 18856   0.150E-02
   1 F= -.39994773E+03 E0= -.39994773E+03  d E =0.000000E+00
  in kB     -92.82128   -10.37781    -4.82014     0.00000     0.00000    -0.00000
  largest force 242.9 meV/Å
point 6
DAV:  18    -0.399973309122E+03   -0.19444E-06   -0.34419E-06 23144   0.151E-02
   1 F= -.39997331E+03 E0= -.39997331E+03  d E =0.000000E+00
  in kB     -89.13519    -9.59610     2.30458     0.00000     0.00000     0.00000
  largest force 267.8 meV/Å
point 7
DAV:  17    -0.399983287865E+03   -0.52781E-06   -0.89840E-06 27536   0.231E-02
   1 F= -.39998329E+03 E0= -.39998329E+03  d E =0.000000E+00
  in kB     -94.31509   -12.79446   -14.78890     0.00000     0.00000    -0.00000
  largest force 242.4 meV/Å
point 8
DAV:  17    -0.400012948284E+03   -0.13808E-06   -0.54406E-06 21928   0.215E-02
   1 F= -.40001295E+03 E0= -.40001295E+03  d E =0.000000E+00
  in kB     -92.71679    -6.25352    -9.25648     0.00000     0.00000    -0.00000
  largest force 133.5 meV/Å
point 9
DAV:  15    -0.400017958359E+03    0.21929E-06   -0.73137E-06 25472   0.225E-02
   1 F= -.40001796E+03 E0= -.40001796E+03  d E =0.000000E+00
  in kB     -92.01540    -7.71010    -4.02688     0.00000     0.00000     0.00000
  largest force 102.1 meV/Å
point 10
DAV:  20    -0.400017957605E+03    0.95176E-06   -0.42307E-06 21630   0.174E-02
   1 F= -.40001796E+03 E0= -.40001796E+03  d E =0.000000E+00
  in kB     -91.97700    -7.65402    -3.99405     0.00000    -0.00000     0.00000
  largest force 102.3 meV/Å
point 11
DAV:  13    -0.400021971072E+03    0.61424E-06   -0.10279E-05 26895   0.258E-02
   1 F= -.40002197E+03 E0= -.40002197E+03  d E =0.000000E+00
  in kB     -92.48495    -6.53429    -6.86854     0.00000     0.00000     0.00000
  largest force 11.4 meV/Å
```

The last point's cell, positions and forces are:

```
  volume of cell :      498.83
      direct lattice vectors                 reciprocal lattice vectors
     0.000000000 -3.656450750 -0.000000005     0.000000000 -0.273489257  0.029875299
     8.151446700  0.000000000  0.000000000     0.122677610  0.000000000 -0.000000000
     0.000000000  1.828225350 16.736233929     0.000000000 -0.000000000  0.059750599

 POSITION                                       TOTAL-FORCE (eV/Angst)
 -----------------------------------------------------------------------------------
      4.07572     -1.82823      4.89627         0.000000     -0.000000      0.000698
      6.12026     -0.00000     15.09600        -0.010982      0.000000     -0.000343
      4.07572     -1.82823     12.72959         0.000000     -0.000000      0.006709
      6.10696     -0.00000      0.84009        -0.005432     -0.000000      0.001539
      0.00000     -1.82823      4.89289         0.000000     -0.000000      0.002280
      2.03118     -0.00000     15.09600         0.010982      0.000000     -0.000343
      0.00000     -1.82823     12.73436         0.000000      0.000000     -0.001210
      2.04449     -0.00000      0.84009         0.005432     -0.000000      0.001539
      6.11363     -0.00000      5.38506         0.008248     -0.000000      0.005513
      4.07572     -1.82823     15.28529         0.000000     -0.000000      0.001682
      6.11592     -1.82823     10.90114        -0.001006     -0.000000      0.007930
      6.10939     -1.82823      6.99810         0.005058      0.000000     -0.009156
      6.11320     -0.00000     12.55707         0.000122      0.000000     -0.008699
      4.07572     -1.82823      0.35564         0.000000     -0.000000      0.000104
      4.07572     -0.00000      2.86935         0.000000      0.000000     -0.003096
      6.11038     -1.82823      2.86555         0.007955     -0.000000      0.000336
      2.03782     -0.00000      5.38506        -0.008248     -0.000000      0.005513
      0.00000     -1.82823     15.28749         0.000000     -0.000000      0.011441
      2.03553     -1.82823     10.90114         0.001006     -0.000000      0.007930
      2.04206     -1.82823      6.99810        -0.005058      0.000000     -0.009156
      2.03825     -0.00000     12.55707        -0.000122      0.000000     -0.008699
      0.00000     -1.82823      0.36132         0.000000      0.000000     -0.000283
      0.00000     -0.00000      2.86078         0.000000      0.000000     -0.005672
      2.04107     -1.82823      2.86555        -0.007955     -0.000000      0.000336
      4.07572     -0.00000      8.88826         0.000000      0.000000     -0.006952
      0.00000     -0.00000      8.87856         0.000000     -0.000000      0.000059
 -----------------------------------------------------------------------------------
    total drift:                                0.000000      0.000432      0.033892
```

Step 5:

```
point 1
DAV:  21    -0.399114501828E+03   -0.71534E-06   -0.82929E-06 20088   0.173E-02
   1 F= -.39911450E+03 E0= -.39911450E+03  d E =0.000000E+00
  in kB    -113.56236    -2.36323    -5.03218     0.00000     0.00000     0.00000
  largest force 115.2 meV/Å
point 2
DAV:  15    -0.399118830002E+03   -0.11284E-05   -0.71313E-06 24912   0.325E-02
   1 F= -.39911883E+03 E0= -.39911883E+03  d E =0.000000E+00
  in kB    -115.46258    -7.21770    -6.95967     0.00000    -0.00000     0.00000
  largest force 26.9 meV/Å
point 3
DAV:  26    -0.399118827317E+03    0.66254E-06   -0.57851E-06 22856   0.145E-02
   1 F= -.39911883E+03 E0= -.39911883E+03  d E =0.000000E+00
  in kB    -115.47017    -7.19280    -6.95708     0.00000    -0.00000     0.00000
  largest force 26.1 meV/Å
point 4
DAV:  11    -0.399119197723E+03   -0.44493E-06   -0.10696E-05 30272   0.277E-02
   1 F= -.39911920E+03 E0= -.39911920E+03  d E =0.000000E+00
  in kB    -115.26886    -6.80801    -6.60218     0.00000    -0.00000     0.00000
  largest force 14.4 meV/Å
point 5
DAV:  10    -0.399119220064E+03    0.11664E-06   -0.24014E-06 19736   0.213E-02
   1 F= -.39911922E+03 E0= -.39911922E+03  d E =0.000000E+00
  in kB    -115.19864    -6.70944    -6.57651     0.00000    -0.00000     0.00000
  largest force 7.2 meV/Å
```

The last point's cell, positions and forces are:

```
  volume of cell :      505.79
      direct lattice vectors                 reciprocal lattice vectors
     0.000000000 -3.634016852 -0.000000005     0.000000000 -0.275177590  0.030161809
     8.395990100  0.000000000  0.000000000     0.119104476  0.000000000 -0.000000000
     0.000000000  1.817008401 16.577255021     0.000000000 -0.000000000  0.060323618

 POSITION                                       TOTAL-FORCE (eV/Angst)
 -----------------------------------------------------------------------------------
      4.19800     -1.81701      4.87503         0.000000     -0.000000      0.001358
      6.30353     -0.00000     15.00005         0.000912      0.000000     -0.001959
      4.19800     -1.81701     12.58753         0.000000      0.000000     -0.007145
      6.28039     -0.00000      0.80761        -0.005202      0.000000     -0.000356
      0.00000     -1.81701      4.85973         0.000000     -0.000000      0.000767
      2.09246     -0.00000     15.00005        -0.000912      0.000000     -0.001959
      0.00000     -1.81701     12.59169         0.000000     -0.000000      0.002654
      2.11560     -0.00000      0.80761         0.005202      0.000000     -0.000356
      6.30126     -0.00000      5.29785         0.002056     -0.000000      0.001094
      4.19800     -1.81701     15.14118         0.000000      0.000000     -0.001318
      6.29660     -1.81701     10.79428         0.000300      0.000000     -0.000665
      6.29709     -1.81701      6.92952         0.000052     -0.000000      0.000367
      6.29747     -0.00000     12.46264        -0.000509     -0.000000      0.000024
      4.19800     -1.81701      0.37399         0.000000      0.000000     -0.000172
      4.19800     -0.00000      2.84337         0.000000     -0.000000      0.001218
      6.29560     -1.81701      2.83631        -0.000918     -0.000000      0.000933
      2.09473     -0.00000      5.29785        -0.002056     -0.000000      0.001094
      0.00000     -1.81701     15.14374         0.000000     -0.000000      0.002114
      2.09939     -1.81701     10.79428        -0.000300      0.000000     -0.000665
      2.09890     -1.81701      6.92952        -0.000052     -0.000000      0.000367
      2.09852     -0.00000     12.46264         0.000509     -0.000000      0.000024
      0.00000     -1.81701      0.38165         0.000000     -0.000000      0.000818
      0.00000     -0.00000      2.81424         0.000000     -0.000000      0.000626
      2.10039     -1.81701      2.83631         0.000918     -0.000000      0.000933
      4.19800     -0.00000      8.78067         0.000000     -0.000000      0.001762
      0.00000     -0.00000      8.78308         0.000000      0.000000     -0.001561
 -----------------------------------------------------------------------------------
    total drift:                                0.000000      0.002693      0.040772
```

Step 6:

```
point 1
DAV:  21    -0.398004997168E+03    0.43990E-06   -0.97572E-06 20064   0.275E-02
   1 F= -.39800500E+03 E0= -.39800500E+03  d E =0.000000E+00
  in kB    -134.37747    -7.21413    -4.30036     0.00000    -0.00000     0.00000
  largest force 82.1 meV/Å
point 2
DAV:  16    -0.398011279672E+03   -0.22027E-06   -0.63204E-06 23304   0.257E-02
   1 F= -.39801128E+03 E0= -.39801128E+03  d E =0.000000E+00
  in kB    -134.58074    -6.96882    -7.32608     0.00000     0.00000     0.00000
  largest force 42.9 meV/Å
point 3
DAV:  15    -0.398013163268E+03    0.10754E-05   -0.50653E-06 22336   0.297E-02
   1 F= -.39801316E+03 E0= -.39801316E+03  d E =0.000000E+00
  in kB    -134.03843    -6.69230    -6.38567     0.00000    -0.00000     0.00000
  largest force 27.9 meV/Å
point 4
DAV:  15    -0.398013401639E+03    0.41074E-06   -0.23830E-06 19616   0.212E-02
   1 F= -.39801340E+03 E0= -.39801340E+03  d E =0.000000E+00
  in kB    -133.97858    -6.69919    -6.74551     0.00000     0.00000     0.00000
  largest force 16.6 meV/Å
point 5
DAV:  13    -0.398013592522E+03   -0.57833E-06   -0.53942E-06 24664   0.307E-02
   1 F= -.39801359E+03 E0= -.39801359E+03  d E =0.000000E+00
  in kB    -134.17458    -6.72557    -6.68589     0.00000    -0.00000     0.00000
  largest force 8.3 meV/Å
```

The last point's cell, positions and forces are:

```
  volume of cell :      511.94
      direct lattice vectors                 reciprocal lattice vectors
     0.000000000 -3.601993602 -0.000000005     0.000000000 -0.277624036  0.030422995
     8.647869800  0.000000000  0.000000000     0.115635413  0.000000000 -0.000000000
     0.000000000  1.800996776 16.434936839     0.000000000 -0.000000000  0.060845990

 POSITION                                       TOTAL-FORCE (eV/Angst)
 -----------------------------------------------------------------------------------
      4.32393     -1.80100      4.90145         0.000000     -0.000000      0.002129
      6.51997     -0.00000     14.91522         0.002539     -0.000000      0.003284
      4.32393     -1.80100     12.44674        -0.000000     -0.000000      0.001996
      6.39464     -0.00000      0.78371        -0.007246      0.000000     -0.004093
      0.00000     -1.80100      4.79530         0.000000      0.000000     -0.006462
      2.12790     -0.00000     14.91522        -0.002539     -0.000000      0.003284
      0.00000     -1.80100     12.47333        -0.000000     -0.000000      0.003420
      2.25323     -0.00000      0.78371         0.007246      0.000000     -0.004093
      6.52250     -0.00000      5.20854         0.000436      0.000000     -0.001427
      4.32393     -1.80100     15.00247         0.000000      0.000000     -0.000002
      6.48841     -1.80100     10.69197         0.001366      0.000000     -0.000605
      6.47544     -1.80100      6.86845        -0.001479     -0.000000      0.000800
      6.48868     -0.00000     12.37597        -0.004356     -0.000000      0.000073
      4.32393     -1.80100      0.37306         0.000000     -0.000000      0.000968
      4.32393     -0.00000      2.87982         0.000000     -0.000000      0.000861
      6.47777     -1.80100      2.82192        -0.001972     -0.000000      0.000262
      2.12537     -0.00000      5.20854        -0.000436      0.000000     -0.001427
      0.00000     -1.80100     15.02533         0.000000     -0.000000      0.005837
      2.15946     -1.80100     10.69197        -0.001366      0.000000     -0.000605
      2.17243     -1.80100      6.86845         0.001479     -0.000000      0.000800
      2.15919     -0.00000     12.37597         0.004356     -0.000000      0.000073
      0.00000     -1.80100      0.42842         0.000000      0.000000     -0.004519
      0.00000     -0.00000      2.69041         0.000000     -0.000000      0.002243
      2.17010     -1.80100      2.82192         0.001972     -0.000000      0.000262
      4.32393     -0.00000      8.69903        -0.000000     -0.000000      0.003402
      0.00000     -0.00000      8.69052         0.000000      0.000000     -0.006462
 -----------------------------------------------------------------------------------
    total drift:                                0.000000      0.001819      0.010603
```

Step 7:

```
point 1
DAV:  26    -0.396688268063E+03   -0.37646E-06   -0.12918E-05 21704   0.163E-02
   1 F= -.39668827E+03 E0= -.39668827E+03  d E =0.000000E+00
  in kB    -153.89190    -3.89881    -3.61449     0.00000    -0.00000     0.00000
  largest force 100.4 meV/Å
point 2
DAV:  17    -0.396692816296E+03   -0.62014E-06   -0.23318E-06 20240   0.182E-02
   1 F= -.39669282E+03 E0= -.39669282E+03  d E =0.000000E+00
  in kB    -155.37444    -6.73543    -7.11258     0.00000     0.00000     0.00000
  largest force 38.2 meV/Å
point 3
DAV:  13    -0.396693345863E+03   -0.70098E-06   -0.33768E-06 20288   0.253E-02
   1 F= -.39669335E+03 E0= -.39669335E+03  d E =0.000000E+00
  in kB    -155.36323    -6.68597    -6.52545     0.00000    -0.00000     0.00000
  largest force 11.2 meV/Å
point 4
DAV:  10    -0.396693498284E+03    0.71547E-06   -0.88223E-06 25888   0.296E-02
   1 F= -.39669350E+03 E0= -.39669350E+03  d E =0.000000E+00
  in kB    -155.61635    -7.06671    -6.87210     0.00000    -0.00000     0.00000
  largest force 4.5 meV/Å
point 5
DAV:  10    -0.396693524188E+03   -0.81701E-06   -0.89857E-06 20968   0.309E-02
   1 F= -.39669352E+03 E0= -.39669352E+03  d E =0.000000E+00
  in kB    -155.01670    -6.21482    -6.03599     0.00000    -0.00000     0.00000
  largest force 8.3 meV/Å
point 6
DAV:   9    -0.396693588759E+03    0.83118E-06   -0.53251E-06 21488   0.303E-02
   1 F= -.39669359E+03 E0= -.39669359E+03  d E =0.000000E+00
  in kB    -155.35249    -6.57272    -6.45172     0.00000    -0.00000     0.00000
  largest force 2.6 meV/Å
```

The last point's cell, positions and forces are:

```
  volume of cell :      519.76
      direct lattice vectors                 reciprocal lattice vectors
     0.000000000 -3.578294375 -0.000000005     0.000000000 -0.279462754  0.030661196
     8.907305900  0.000000000  0.000000000     0.112267392  0.000000000 -0.000000000
     0.000000000  1.789147163 16.307256699     0.000000000 -0.000000000  0.061322393

 POSITION                                       TOTAL-FORCE (eV/Angst)
 -----------------------------------------------------------------------------------
      4.45365     -1.78915      4.89119        -0.000000     -0.000000      0.001107
      6.72288     -0.00000     14.82995         0.000965     -0.000000      0.000009
      4.45365     -1.78915     12.32463        -0.000000      0.000000     -0.002581
      6.57699     -0.00000      0.76708        -0.001591      0.000000     -0.000251
      0.00000     -1.78915      4.75697         0.000000     -0.000000      0.002620
      2.18443     -0.00000     14.82995        -0.000965     -0.000000      0.000009
      0.00000     -1.78915     12.35774        -0.000000      0.000000     -0.001251
      2.33031     -0.00000      0.76708         0.001591      0.000000     -0.000251
      6.73071     -0.00000      5.13360         0.002136     -0.000000      0.000706
      4.45365     -1.78915     14.87978         0.000000      0.000000     -0.000122
      6.70285     -1.78915     10.60075         0.001414      0.000000     -0.000426
      6.64172     -1.78915      6.81746        -0.000491      0.000000     -0.000404
      6.67585     -0.00000     12.29303        -0.001835     -0.000000      0.000475
      4.45365     -1.78915      0.37811        -0.000000     -0.000000      0.000973
      4.45365     -0.00000      2.87103        -0.000000      0.000000     -0.001010
      6.65687     -1.78915      2.81101         0.002220     -0.000000      0.000240
      2.17660     -0.00000      5.13360        -0.002136     -0.000000      0.000706
      0.00000     -1.78915     14.91405         0.000000      0.000000     -0.001834
      2.20446     -1.78915     10.60075        -0.001414      0.000000     -0.000426
      2.26558     -1.78915      6.81746         0.000491      0.000000     -0.000404
      2.23145     -0.00000     12.29303         0.001835     -0.000000      0.000475
      0.00000     -1.78915      0.45543         0.000000     -0.000000      0.000951
      0.00000     -0.00000      2.64810        -0.000000     -0.000000      0.001355
      2.25044     -1.78915      2.81101        -0.002220     -0.000000      0.000240
      4.45365     -0.00000      8.65178         0.000000      0.000000     -0.000731
      0.00000     -0.00000      8.58218         0.000000      0.000000     -0.000177
 -----------------------------------------------------------------------------------
    total drift:                                0.000000      0.001971     -0.009343
```

Step 8:

```
point 1
DAV:  26    -0.395138812748E+03   -0.22200E-06   -0.86561E-06 20272   0.132E-02
   1 F= -.39513881E+03 E0= -.39513881E+03  d E =0.000000E+00
  in kB    -172.32403    -3.00515    -3.31947     0.00000     0.00000     0.00000
  largest force 111.5 meV/Å
point 2
DAV:  19    -0.395150250882E+03    0.82278E-06   -0.75348E-06 20520   0.161E-02
   1 F= -.39515025E+03 E0= -.39515025E+03  d E =0.000000E+00
  in kB    -175.16228    -6.25496    -7.25749     0.00000     0.00000     0.00000
  largest force 88.3 meV/Å
point 3
DAV:  15    -0.395153684211E+03    0.10785E-05   -0.54900E-06 23272   0.238E-02
   1 F= -.39515368E+03 E0= -.39515368E+03  d E =0.000000E+00
  in kB    -174.76069    -7.03798    -6.61256     0.00000     0.00000     0.00000
  largest force 16.0 meV/Å
point 4
DAV:  12    -0.395154051579E+03    0.12666E-05   -0.76551E-06 25168   0.316E-02
   1 F= -.39515405E+03 E0= -.39515405E+03  d E =0.000000E+00
  in kB    -174.41206    -6.28684    -6.41519     0.00000     0.00000     0.00000
  largest force 9.4 meV/Å
```

The last point's cell, positions and forces are:

```
  volume of cell :      528.41
      direct lattice vectors                 reciprocal lattice vectors
     0.000000000 -3.554376785  0.000000000     0.000000000 -0.281343274  0.030856368
     9.174525100  0.000000000  0.000000000     0.108997467  0.000000000 -0.000000000
     0.000000000  1.777188392 16.204110647    -0.000000000  0.000000000  0.061712736

 POSITION                                       TOTAL-FORCE (eV/Angst)
 -----------------------------------------------------------------------------------
      4.58726     -1.77719      4.89610        -0.000000      0.000000     -0.002629
      6.90464     -0.00000     14.75534        -0.008204      0.000000     -0.004600
      4.58726     -1.77719     12.23289        -0.000000      0.000000      0.006292
      6.77747     -0.00000      0.75936        -0.002346      0.000000     -0.001321
      0.00000     -1.77719      4.72127        -0.000000      0.000000     -0.002303
      2.26988     -0.00000     14.75534         0.008204      0.000000     -0.004600
      0.00000     -1.77719     12.24295        -0.000000      0.000000      0.002589
      2.39706     -0.00000      0.75936         0.002346      0.000000     -0.001321
      6.96097     -0.00000      5.07501        -0.001643      0.000000      0.002101
      4.58726     -1.77719     14.78988        -0.000000      0.000000      0.002600
      6.90540     -1.77719     10.52205        -0.001789      0.000000     -0.000258
      6.80795     -1.77719      6.78097         0.001606     -0.000000     -0.000467
      6.87424     -0.00000     12.22156        -0.000901      0.000000     -0.002564
      4.58726     -1.77719      0.40219        -0.000000     -0.000000     -0.001675
      4.58726     -0.00000      2.88154        -0.000000     -0.000000      0.003343
      6.86999     -1.77719      2.81149         0.001042      0.000000      0.000596
      2.21355     -0.00000      5.07501         0.001643      0.000000      0.002101
      0.00000     -1.77719     14.80325        -0.000000      0.000000     -0.000125
      2.26912     -1.77719     10.52205         0.001789      0.000000     -0.000258
      2.36657     -1.77719      6.78097        -0.001606     -0.000000     -0.000467
      2.30029     -0.00000     12.22156         0.000901     -0.000000     -0.002564
      0.00000     -1.77719      0.44939        -0.000000     -0.000000      0.004207
      0.00000     -0.00000      2.60560        -0.000000      0.000000     -0.001187
      2.30454     -1.77719      2.81149        -0.001042      0.000000      0.000596
      4.58726     -0.00000      8.61806        -0.000000     -0.000000     -0.000140
      0.00000      0.00000      8.49363        -0.000000     -0.000000      0.002052
 -----------------------------------------------------------------------------------
    total drift:                                0.000000      0.000868      0.002245
```

Step 9:

```
point 1
DAV:  26    -0.393399348846E+03   -0.10808E-05   -0.10114E-05 20984   0.159E-02
   1 F= -.39339935E+03 E0= -.39339935E+03  d E =0.000000E+00
  in kB    -188.80906    -4.38341    -3.54172     0.00000    -0.00000     0.00000
  largest force 84.5 meV/Å
point 2
DAV:  19    -0.393411087873E+03    0.88245E-06   -0.22230E-06 20552   0.184E-02
   1 F= -.39341109E+03 E0= -.39341109E+03  d E =0.000000E+00
  in kB    -189.75079    -6.06079    -7.94854     0.00000     0.00000     0.00000
  largest force 68.8 meV/Å
point 3
DAV:  18    -0.393415934246E+03   -0.34521E-06   -0.28004E-06 21432   0.147E-02
   1 F= -.39341593E+03 E0= -.39341593E+03  d E =0.000000E+00
  in kB    -189.27886    -7.11083    -7.45010     0.00000     0.00000     0.00000
  largest force 42.3 meV/Å
point 4
DAV:  19    -0.393415652216E+03   -0.11664E-05   -0.62486E-06 22344   0.195E-02
   1 F= -.39341565E+03 E0= -.39341565E+03  d E =0.000000E+00
  in kB    -187.30330    -6.41255    -6.32517     0.00000    -0.00000     0.00000
  largest force 128.1 meV/Å
point 5
DAV:  18    -0.393420164628E+03    0.22676E-06   -0.51059E-06 21064   0.230E-02
   1 F= -.39342016E+03 E0= -.39342016E+03  d E =0.000000E+00
  in kB    -188.53924    -6.56395    -6.47025     0.00000    -0.00000     0.00000
  largest force 34.3 meV/Å
point 6
DAV:  26    -0.393420164494E+03    0.29246E-06   -0.55543E-06 20805   0.141E-02
   1 F= -.39342016E+03 E0= -.39342016E+03  d E =0.000000E+00
  in kB    -188.57447    -6.60527    -6.50705     0.00000     0.00000     0.00000
  largest force 34.3 meV/Å
point 7
DAV:  16    -0.393423536498E+03   -0.67000E-06   -0.44502E-06 24405   0.207E-02
   1 F= -.39342354E+03 E0= -.39342354E+03  d E =0.000000E+00
  in kB    -188.28326    -6.66806    -6.73473     0.00000     0.00000     0.00000
  largest force 30.6 meV/Å
point 8
DAV:  14    -0.393423955005E+03   -0.11964E-05   -0.55999E-06 30315   0.221E-02
   1 F= -.39342396E+03 E0= -.39342396E+03  d E =0.000000E+00
  in kB    -188.21867    -6.14570    -6.20223     0.00000     0.00000     0.00000
  largest force 34.1 meV/Å
point 9
DAV:  13    -0.393424301969E+03   -0.77576E-06   -0.37553E-06 25380   0.338E-02
   1 F= -.39342430E+03 E0= -.39342430E+03  d E =0.000000E+00
  in kB    -188.27746    -6.28431    -6.10188     0.00000     0.00000     0.00000
  largest force 16.2 meV/Å
point 10
DAV:  12    -0.393424281458E+03    0.10765E-05   -0.10434E-05 26280   0.285E-02
   1 F= -.39342428E+03 E0= -.39342428E+03  d E =0.000000E+00
  in kB    -188.03520    -6.39838    -6.07705     0.00000     0.00000     0.00000
  largest force 4.0 meV/Å
```

The last point's cell, positions and forces are:

```
  volume of cell :      537.10
      direct lattice vectors                 reciprocal lattice vectors
     0.000000000 -3.534136763 -0.000000000     0.000000000 -0.282954528  0.031089807
     9.449760900  0.000000000  0.000000000     0.105822783  0.000000000 -0.000000000
     0.000000000  1.767068382 16.082441546     0.000000000 -0.000000000  0.062179614

 POSITION                                       TOTAL-FORCE (eV/Angst)
 -----------------------------------------------------------------------------------
      4.72488     -1.76707      4.90323         0.000000      0.000000      0.000372
      7.15031      0.00000     14.66177        -0.002911     -0.000000      0.002801
      4.72488     -1.76707     12.10001         0.000000      0.000000      0.002276
      6.84842      0.00000      0.77143         0.001758      0.000000     -0.000734
      0.00000     -1.76707      4.64507         0.000000     -0.000000     -0.003223
      2.29945      0.00000     14.66177         0.002911     -0.000000      0.002801
      0.00000     -1.76707     12.13299         0.000000      0.000000     -0.001507
      2.60134      0.00000      0.77143        -0.001758     -0.000000     -0.000734
      7.22932     -0.00000      5.02219         0.000616     -0.000000     -0.001200
      4.72488     -1.76707     14.64875         0.000000      0.000000     -0.001010
      7.13252     -1.76707     10.42126         0.000368      0.000000     -0.000644
      6.98068     -1.76707      6.74494         0.000748     -0.000000      0.001853
      7.08196     -0.00000     12.12850         0.001279     -0.000000      0.000911
      4.72488     -1.76707      0.37293         0.000000      0.000000     -0.001084
      4.72488     -0.00000      2.91168         0.000000      0.000000      0.001119
      6.99639     -1.76707      2.83363         0.003125     -0.000000     -0.000495
      2.22044     -0.00000      5.02219        -0.000616     -0.000000     -0.001200
      0.00000     -1.76707     14.68873         0.000000      0.000000     -0.000729
      2.31724     -1.76707     10.42126        -0.000368     -0.000000     -0.000644
      2.46908     -1.76707      6.74494        -0.000748      0.000000      0.001853
      2.36780     -0.00000     12.12850        -0.001279     -0.000000      0.000911
      0.00000     -1.76707      0.49117         0.000000     -0.000000      0.000254
      0.00000     -0.00000      2.49913         0.000000      0.000000     -0.001021
      2.45337     -1.76707      2.83363        -0.003125      0.000000     -0.000495
      4.72488      0.00000      8.57779         0.000000      0.000000     -0.002233
      0.00000     -0.00000      8.40033         0.000000      0.000000      0.001804
 -----------------------------------------------------------------------------------
    total drift:                                0.000000      0.000222      0.007592
```

Step 10:

```
point 1
DAV:  24    -0.391547532557E+03   -0.62530E-06   -0.77611E-06 20784   0.147E-02
   1 F= -.39154753E+03 E0= -.39154753E+03  d E =0.000000E+00
  in kB    -195.18073    -5.55848    -5.13293     0.00000    -0.00000     0.00000
  largest force 82.8 meV/Å
point 2
DAV:  19    -0.391553305515E+03   -0.40884E-07   -0.24291E-06 20960   0.143E-02
   1 F= -.39155331E+03 E0= -.39155331E+03  d E =0.000000E+00
  in kB    -195.19465    -5.89992    -6.48572     0.00000     0.00000     0.00000
  largest force 57.5 meV/Å
point 3
DAV:  17    -0.391553846368E+03    0.10170E-05   -0.10840E-05 31880   0.278E-02
   1 F= -.39155385E+03 E0= -.39155385E+03  d E =0.000000E+00
  in kB    -194.43783    -7.18926    -6.99136     0.00000    -0.00000     0.00000
  largest force 41.5 meV/Å
point 4
DAV:  15    -0.391557212385E+03   -0.65350E-06   -0.46127E-06 23216   0.270E-02
   1 F= -.39155721E+03 E0= -.39155721E+03  d E =0.000000E+00
  in kB    -194.32672    -6.20882    -6.10014     0.00000    -0.00000     0.00000
  largest force 18.2 meV/Å
point 5
DAV:  12    -0.391557134760E+03    0.21618E-06   -0.51094E-06 22120   0.235E-02
   1 F= -.39155713E+03 E0= -.39155713E+03  d E =0.000000E+00
  in kB    -194.45888    -6.33784    -6.32678     0.00000    -0.00000     0.00000
  largest force 14.8 meV/Å
point 6
DAV:  25    -0.391557131295E+03   -0.73623E-06   -0.46811E-06 20385   0.122E-02
   1 F= -.39155713E+03 E0= -.39155713E+03  d E =0.000000E+00
  in kB    -194.41774    -6.26132    -6.27336     0.00000     0.00000     0.00000
  largest force 14.5 meV/Å
point 7
DAV:  14    -0.391556883344E+03   -0.12710E-05   -0.16829E-06 20280   0.147E-02
   1 F= -.39155688E+03 E0= -.39155688E+03  d E =0.000000E+00
  in kB    -194.57485    -6.24124    -6.24454     0.00000     0.00000     0.00000
  largest force 30.9 meV/Å
point 8
DAV:  13    -0.391557253213E+03    0.78539E-06   -0.24606E-06 21735   0.207E-02
   1 F= -.39155725E+03 E0= -.39155725E+03  d E =0.000000E+00
  in kB    -194.50022    -6.40421    -6.25462     0.00000     0.00000     0.00000
  largest force 7.0 meV/Å
```

The last point's cell, positions and forces are:

```
  volume of cell :      545.10
      direct lattice vectors                 reciprocal lattice vectors
     0.000000000 -3.504507296  0.000000000     0.000000000 -0.285346816  0.031288038
     9.733253700  0.000000000  0.000000000     0.102740567  0.000000000 -0.000000000
     0.000000000  1.752253648 15.980548021    -0.000000000  0.000000000  0.062576077

 POSITION                                       TOTAL-FORCE (eV/Angst)
 -----------------------------------------------------------------------------------
      4.86663     -1.75225      4.93471         0.000000      0.000000      0.002461
      7.35261     -0.00000     14.58227        -0.004056     -0.000000     -0.003040
      4.86663     -1.75225     12.03208         0.000000      0.000000      0.002321
      7.01072      0.00000      0.78793         0.001421     -0.000000     -0.000447
      0.00000     -1.75225      4.54206         0.000000     -0.000000     -0.007022
      2.38064     -0.00000     14.58227         0.004056     -0.000000     -0.003040
      0.00000     -1.75225     12.00037         0.000000      0.000000      0.002131
      2.72253      0.00000      0.78793        -0.001421     -0.000000     -0.000447
      7.53084     -0.00000      4.97278        -0.005742      0.000000      0.002044
      4.86663     -1.75225     14.57331         0.000000      0.000000      0.000226
      7.37670     -1.75225     10.32951        -0.002324      0.000000     -0.000870
      7.08835     -1.75225      6.71630        -0.000126      0.000000     -0.000313
      7.25021     -0.00000     12.04743        -0.001356      0.000000     -0.000649
      4.86663     -1.75225      0.40361         0.000000     -0.000000     -0.000772
      4.86663     -0.00000      2.94189         0.000000     -0.000000     -0.000698
      7.16465     -1.75225      2.86025        -0.000256      0.000000     -0.000700
      2.20241     -0.00000      4.97278         0.005742     -0.000000      0.002044
      0.00000     -1.75225     14.54252         0.000000     -0.000000     -0.001595
      2.35655     -1.75225     10.32951         0.002324     -0.000000     -0.000870
      2.64490     -1.75225      6.71630         0.000126      0.000000     -0.000313
      2.48305     -0.00000     12.04743         0.001356     -0.000000     -0.000649
      0.00000     -1.75225      0.45867         0.000000      0.000000      0.000780
      0.00000     -0.00000      2.40480         0.000000     -0.000000      0.000439
      2.56860     -1.75225      2.86025         0.000256      0.000000     -0.000700
      4.86663      0.00000      8.62234         0.000000      0.000000      0.005820
      0.00000      0.00000      8.27639         0.000000      0.000000      0.003861
 -----------------------------------------------------------------------------------
    total drift:                                0.000000      0.000089      0.007791
```

Step 11:

```
point 1
DAV:  23    -0.389576974227E+03   -0.37707E-06   -0.10780E-05 20816   0.150E-02
   1 F= -.38957697E+03 E0= -.38957697E+03  d E =0.000000E+00
  in kB    -203.90703   -16.39737   -13.54602     0.00000    -0.00000     0.00000
  largest force 200.8 meV/Å
point 2
DAV:  24    -0.389701142572E+03    0.81272E-08   -0.37834E-06 20648   0.131E-02
   1 F= -.38970114E+03 E0= -.38970114E+03  d E =0.000000E+00
  in kB    -184.12284    -8.07241    -7.48166     0.00000    -0.00000     0.00000
  largest force 87.8 meV/Å
point 3
DAV:  25    -0.389680140448E+03    0.11029E-05   -0.26724E-06 20440   0.169E-02
   1 F= -.38968014E+03 E0= -.38968014E+03  d E =0.000000E+00
  in kB    -170.55531    -3.91776    -5.73411     0.00000     0.00000     0.00000
  largest force 171.9 meV/Å
point 4
DAV:  21    -0.389715442936E+03   -0.22952E-06   -0.52759E-06 23776   0.218E-02
   1 F= -.38971544E+03 E0= -.38971544E+03  d E =0.000000E+00
  in kB    -182.47406    -4.85291    -4.93215     0.00000     0.00000     0.00000
  largest force 44.4 meV/Å
point 5
DAV:  25    -0.389715444344E+03    0.22449E-06   -0.11206E-05 24300   0.194E-02
   1 F= -.38971544E+03 E0= -.38971544E+03  d E =0.000000E+00
  in kB    -182.51863    -4.90874    -4.98138     0.00000     0.00000     0.00000
  largest force 45.6 meV/Å
point 6
DAV:  18    -0.389716996426E+03   -0.21520E-06   -0.14529E-06 19470   0.127E-02
   1 F= -.38971700E+03 E0= -.38971700E+03  d E =0.000000E+00
  in kB    -176.37494    -7.07754    -6.65734     0.00000    -0.00000     0.00000
  largest force 44.4 meV/Å
point 7
DAV:  16    -0.389718724015E+03   -0.81454E-06   -0.36672E-06 23565   0.174E-02
   1 F= -.38971872E+03 E0= -.38971872E+03  d E =0.000000E+00
  in kB    -178.68222    -6.65502    -6.22323     0.00000    -0.00000     0.00000
  largest force 29.6 meV/Å
point 8
DAV:  15    -0.389718520336E+03    0.39980E-06   -0.39660E-06 22560   0.168E-02
   1 F= -.38971852E+03 E0= -.38971852E+03  d E =0.000000E+00
  in kB    -180.28545    -5.92323    -5.72653     0.00000    -0.00000     0.00000
  largest force 21.4 meV/Å
point 9
DAV:  15    -0.389719168632E+03   -0.22604E-06   -0.23902E-06 21600   0.185E-02
   1 F= -.38971917E+03 E0= -.38971917E+03  d E =0.000000E+00
  in kB    -178.95255    -6.30972    -5.98514     0.00000    -0.00000     0.00000
  largest force 8.3 meV/Å
point 10
DAV:  17    -0.389719157430E+03    0.27324E-06   -0.68226E-07 19335   0.135E-02
   1 F= -.38971916E+03 E0= -.38971916E+03  d E =0.000000E+00
  in kB    -179.72053    -6.33626    -6.11043     0.00000    -0.00000     0.00000
  largest force 21.4 meV/Å
point 11
DAV:  15    -0.389719905521E+03   -0.13088E-06   -0.27167E-06 23955   0.140E-02
   1 F= -.38971991E+03 E0= -.38971991E+03  d E =0.000000E+00
  in kB    -180.27366    -6.27251    -6.09279     0.00000    -0.00000     0.00000
  largest force 35.1 meV/Å
point 12
DAV:  16    -0.389722891692E+03   -0.53009E-06   -0.23062E-06 21375   0.170E-02
   1 F= -.38972289E+03 E0= -.38972289E+03  d E =0.000000E+00
  in kB    -180.83658    -6.35310    -6.32068     0.00000    -0.00000     0.00000
  largest force 48.1 meV/Å
point 13
DAV:  17    -0.389727704872E+03   -0.14390E-06   -0.17328E-06 20370   0.138E-02
   1 F= -.38972770E+03 E0= -.38972770E+03  d E =0.000000E+00
  in kB    -180.79162    -6.67736    -6.18947     0.00000    -0.00000     0.00000
  largest force 42.4 meV/Å
point 14
DAV:  17    -0.389727799017E+03   -0.29192E-06   -0.57358E-06 22680   0.181E-02
   1 F= -.38972780E+03 E0= -.38972780E+03  d E =0.000000E+00
  in kB    -179.83894    -4.53902    -6.69398     0.00000     0.00000     0.00000
  largest force 74.1 meV/Å
point 15
DAV:  16    -0.389731665176E+03   -0.10594E-05   -0.67072E-06 23715   0.211E-02
   1 F= -.38973167E+03 E0= -.38973167E+03  d E =0.000000E+00
  in kB    -179.54915    -6.08363    -5.58226     0.00000    -0.00000     0.00000
  largest force 30.8 meV/Å
point 16
DAV:  15    -0.389732676083E+03   -0.67698E-06   -0.27365E-06 22125   0.149E-02
   1 F= -.38973268E+03 E0= -.38973268E+03  d E =0.000000E+00
  in kB    -179.09322    -5.84488    -6.33494     0.00000     0.00000     0.00000
  largest force 17.9 meV/Å
```

The last point's cell, positions and forces are:

```
  volume of cell :      547.77
      direct lattice vectors                 reciprocal lattice vectors
     0.000000000 -3.451763225 -0.000000005     0.000000000 -0.289707009  0.031587089
    10.025251300  0.000000000  0.000000000     0.099748123  0.000000000 -0.000000000
     0.000000000  1.725881588 15.829251894     0.000000000 -0.000000000  0.063174179

 POSITION                                       TOTAL-FORCE (eV/Angst)
 -----------------------------------------------------------------------------------
      5.01263     -1.72588      4.94269         0.000000      0.000000     -0.015464
      7.50876     -0.00000     14.43851         0.013333      0.000000     -0.003184
      5.01263     -1.72588     11.99669         0.000000      0.000000     -0.006855
      7.30371     -0.00000      0.82696         0.001684     -0.000000      0.003459
      0.00000     -1.72588      4.40808         0.000000     -0.000000      0.007816
      2.51649     -0.00000     14.43851        -0.013333      0.000000     -0.003184
      0.00000     -1.72588     11.76923         0.000000     -0.000000      0.003222
      2.72155     -0.00000      0.82696        -0.001684     -0.000000      0.003459
      7.87347     -0.00000      4.93328        -0.000423     -0.000000      0.001517
      5.01263     -1.72588     14.51993         0.000000      0.000000     -0.003639
      7.71592     -1.72588     10.16871        -0.001858     -0.000000      0.001229
      7.20050     -1.72588      6.67168         0.001732      0.000000     -0.002448
      7.24211     -0.00000     11.89634        -0.005890      0.000000     -0.004877
      5.01263     -1.72588      0.51478         0.000000      0.000000     -0.013640
      5.01263     -0.00000      2.89743         0.000000     -0.000000      0.017942
      7.21212     -1.72588      2.93552         0.003070     -0.000000      0.004416
      2.15178     -0.00000      4.93328         0.000423     -0.000000      0.001517
      0.00000     -1.72588     14.30176         0.000000      0.000000     -0.002280
      2.30933     -1.72588     10.16871         0.001858     -0.000000      0.001229
      2.82475     -1.72588      6.67168        -0.001732      0.000000     -0.002448
      2.78314     -0.00000     11.89634         0.005890      0.000000     -0.004877
      0.00000     -1.72588      0.39093         0.000000     -0.000000      0.006687
      0.00000     -0.00000      2.27947         0.000000     -0.000000      0.001453
      2.81313     -1.72588      2.93552        -0.003070     -0.000000      0.004416
      5.01263     -0.00000      8.69943         0.000000     -0.000000      0.004471
      0.00000     -0.00000      8.06136         0.000000     -0.000000      0.000060
 -----------------------------------------------------------------------------------
    total drift:                                0.000000      0.000467     -0.011227
```

The table follows the longest of each kind of bond that the unstrained crystal has, which are the contacts within 1.2 times an atom's nearest distance and under 1 Å longer than the sum of the covalent radii. Together, the steps are:

| strain (%) | stress (GPa) | energy (meV/atom) | volume (Å³/atom) | space group | longest Ba–Ba (Å) | longest Ba–Ge (Å) | longest Ge–Ge (Å) | longest Ge–Ti (Å) |
| --- | --- | --- | --- | --- | --- | --- | --- | --- |
| 0.00 | 0.079 | 0.00 | 18.473 | Amm2 | 3.868 | 3.625 | 2.690 | 2.960 |
| 3.00 | 3.892 | 7.07 | 18.736 | Amm2 | 3.975 | 3.633 | 2.748 | 2.986 |
| 6.09 | 6.728 | 26.13 | 19.003 | Amm2 | 4.067 | 3.649 | 2.946 | 3.014 |
| 9.27 | 8.479 | 52.75 | 19.221 | Amm2 | 4.096 | 3.735 | 3.455 | 3.063 |
| 12.55 | 8.621 | 73.01 | 19.186 | Amm2 | 4.076 | 4.205 | 4.084 | 3.062 |
| 15.93 | 10.901 | 107.73 | 19.454 | Amm2 | 4.198 | 4.236 | 4.198 | 3.061 |
| 19.41 | 12.806 | 150.26 | 19.690 | Amm2 | 4.324 | 4.271 | 4.345 | 3.033 |
| 22.99 | 14.933 | 201.03 | 19.991 | Amm2 | 4.454 | 4.330 | 4.531 | 3.062 |
| 26.68 | 16.848 | 260.24 | 20.324 | Amm2 | 4.589 | 4.381 | 4.733 | 3.137 |
| 30.48 | 18.220 | 326.77 | 20.658 | Amm2 | 4.728 | 4.417 | 4.938 | 3.241 |
| 34.39 | 18.875 | 398.58 | 20.965 | Amm2 | 4.879 | 4.519 | 5.290 | 3.424 |
| 38.42 | 17.338 | 468.76 | 21.068 | Amm2 | 5.053 | 4.738 | 5.649 | 3.620 |

In the relaxed steps the other five stresses stay within 0.054 GPa of the unstrained cell's. The first step's rise in stress over its strain is 127.1 GPa, where the elastic tensor, calculated separately, gives 139.4 for a very small one. The work of a step is the mean of stress times volume at its two ends, times its logarithmic strain, summed over the components. Up to step 10 that comes to 406.5 meV per atom, against a rise in energy of 398.6.

The highest stress is 18.88 GPa, at step 10, so the peak lies at a strain between 30.5 and 38.4%. If the curve bends downwards, no step rises by more than the one before it, so the peak is at most 2 × 18.220 − 16.848 = 19.59 GPa. The strength is then 18.88 to 19.59 GPa. At step 11 the bond that has stretched most in proportion, which need not be the longest, is Ge–Ge, from 2.57 Å at rest to 5.65. By the last relaxed step a new bond has formed, Ge–Ge, from 3.34 Å at rest to 2.56, so the structure is rearranging and not only stretching. A contact that was no bond at rest counts as a new one once it comes from beyond 1.25 to within 1.15 times its atom's nearest distance at rest, or from beyond 1.5 to within 1.2, if it is then under 1 Å longer than the sum of the covalent radii.

### The shear on (0 0 1) along [0 1 0]

In Cartesian axes the plane's normal is (0.00, 0.00, -1.00), and the side that it faces slides along (0.00, -1.00, 0.00). Each step adds a strain of 4% to the last cell. At step 2 the stress fell when the relaxation started from the guess, so that run is set aside, and from that step on the listings are of runs without one.

Step 1:

```
point 1
DAV:  18    -0.401830634502E+03    0.64178E-06   -0.11571E-05 25368   0.249E-02
   1 F= -.40183063E+03 E0= -.40183063E+03  d E =0.000000E+00
  in kB      -7.22512    -6.88277    -7.27597     0.00000   -13.38513     0.00000
  largest force 75.3 meV/Å
point 2
DAV:  15    -0.401833007323E+03   -0.39814E-07   -0.17816E-06 19456   0.144E-02
   1 F= -.40183301E+03 E0= -.40183301E+03  d E =0.000000E+00
  in kB      -7.39419    -7.00050    -6.87349     0.00000   -14.33608     0.00000
  largest force 30.1 meV/Å
point 3
DAV:  11    -0.401833134840E+03    0.85575E-06   -0.79391E-06 27400   0.272E-02
   1 F= -.40183313E+03 E0= -.40183313E+03  d E =0.000000E+00
  in kB      -7.51977    -7.95129    -7.62673     0.00000   -14.15103     0.00000
  largest force 25.8 meV/Å
point 4
DAV:  10    -0.401833334053E+03   -0.20179E-06   -0.48608E-06 22248   0.258E-02
   1 F= -.40183333E+03 E0= -.40183333E+03  d E =0.000000E+00
  in kB      -7.03027    -6.84073    -6.75453     0.00000   -14.16622     0.00000
  largest force 9.3 meV/Å
```

The last point's cell, positions and forces are:

```
  volume of cell :      481.78
      direct lattice vectors                 reciprocal lattice vectors
     0.000000000 -3.671429833 -0.000000000     0.000000000 -0.272373447  0.038447539
     7.239775918  0.000000000  0.000000000     0.138125822  0.000000000  0.000000000
    -0.000000000  2.558546677 18.125481870     0.000000000 -0.000000000  0.055170947

 POSITION                                       TOTAL-FORCE (eV/Angst)
 -----------------------------------------------------------------------------------
      3.61989     -1.71253      5.09749        -0.000000     -0.001852     -0.002985
      5.41662      0.73419     16.16024        -0.001625     -0.001558      0.002914
      3.61989     -1.24700     14.23642        -0.000000      0.005341      0.001581
      5.43585      0.06117      0.95678         0.000369     -0.001100     -0.001040
      0.00000     -1.70507      5.04090        -0.000000     -0.003947     -0.004986
      1.82316      0.73419     16.16024         0.001625     -0.001558      0.002914
      0.00000     -1.23839     14.02327        -0.000000      0.007548     -0.005509
      1.80392      0.06117      0.95678        -0.000369     -0.001100     -0.001040
      5.46290      0.14440      5.91142        -0.000641      0.000598      0.000892
      3.61989     -1.09314     16.74422        -0.000000      0.000084      0.000482
      4.96204     -1.27555     11.86600        -0.002397      0.000244     -0.000232
      5.95699     -1.66803      7.55708         0.000395     -0.000545      0.001364
      5.40256      0.58915     13.54076        -0.000710     -0.001512      0.000015
      3.61989     -1.79091      0.34455        -0.000000     -0.000937      0.000473
      3.61989      0.09009      3.06461        -0.000000      0.001017      0.001039
      5.42822     -1.74330      3.03159         0.000069     -0.000708      0.000139
      1.77687      0.14440      5.91142         0.000641      0.000598      0.000892
      0.00000     -1.10003     16.57987        -0.000000      0.001009      0.000278
      2.27774     -1.27555     11.86600         0.002397      0.000244     -0.000232
      1.28279     -1.66803      7.55708        -0.000395     -0.000545      0.001364
      1.83722      0.58915     13.54076         0.000710     -0.001512      0.000015
      0.00000     -1.78951      0.24464        -0.000000     -0.000516     -0.000760
      0.00000      0.09350      3.03037        -0.000000      0.000753      0.000316
      1.81155     -1.74330      3.03159        -0.000069     -0.000708      0.000139
      3.61989      0.17405      8.99204        -0.000000     -0.000789      0.001175
      0.00000      0.54367     10.42542        -0.000000      0.001451      0.000792
 -----------------------------------------------------------------------------------
    total drift:                                0.000000      0.018390      0.016024
```

Step 2:

```
point 1
DAV:  19    -0.401490863533E+03    0.10982E-05   -0.63597E-06 20360   0.164E-02
   1 F= -.40149086E+03 E0= -.40149086E+03  d E =0.000000E+00
  in kB      -5.63722    -3.08493    -1.58059     0.00000   -42.74110     0.00000
  largest force 285.1 meV/Å
point 2
DAV:  19    -0.401592509464E+03   -0.86139E-06   -0.45387E-06 23384   0.218E-02
   1 F= -.40159251E+03 E0= -.40159251E+03  d E =0.000000E+00
  in kB      -7.76367    -6.89588    -4.93004     0.00000   -29.70837     0.00000
  largest force 88.5 meV/Å
point 3
DAV:  20    -0.401640223873E+03   -0.31688E-06   -0.18143E-06 19768   0.140E-02
   1 F= -.40164022E+03 E0= -.40164022E+03  d E =0.000000E+00
  in kB      -7.43798    -6.62190    -6.34447     0.00000   -19.14319     0.00000
  largest force 48.5 meV/Å
point 4
DAV:  18    -0.401654739756E+03   -0.50817E-06   -0.68022E-06 28824   0.218E-02
   1 F= -.40165474E+03 E0= -.40165474E+03  d E =0.000000E+00
  in kB      -6.77700    -6.52934    -6.88284     0.00000   -12.92198     0.00000
  largest force 31.6 meV/Å
point 5
DAV:  19    -0.401654738974E+03   -0.88048E-06   -0.58863E-06 22710   0.188E-02
   1 F= -.40165474E+03 E0= -.40165474E+03  d E =0.000000E+00
  in kB      -7.08762    -6.84198    -7.17016     0.00000   -12.91981     0.00000
  largest force 30.6 meV/Å
point 6
DAV:  14    -0.401657244698E+03    0.10180E-05   -0.53716E-06 24885   0.235E-02
   1 F= -.40165724E+03 E0= -.40165724E+03  d E =0.000000E+00
  in kB      -6.89828    -7.03151    -6.93255     0.00000   -11.26224     0.00000
  largest force 14.1 meV/Å
point 7
DAV:  18    -0.401656094794E+03    0.10352E-05   -0.34990E-06 23670   0.143E-02
   1 F= -.40165609E+03 E0= -.40165609E+03  d E =0.000000E+00
  in kB      -7.32155    -7.45844    -7.17554     0.00000    -6.27759     0.00000
  largest force 40.3 meV/Å
point 8
DAV:  16    -0.401658140326E+03    0.63497E-06   -0.90478E-06 37335   0.249E-02
   1 F= -.40165814E+03 E0= -.40165814E+03  d E =0.000000E+00
  in kB      -7.35152    -7.08205    -6.79815     0.00000    -9.96525     0.00000
  largest force 12.7 meV/Å
point 9
DAV:  15    -0.401658034724E+03    0.69585E-06   -0.14789E-06 19380   0.158E-02
   1 F= -.40165803E+03 E0= -.40165803E+03  d E =0.000000E+00
  in kB      -7.14063    -7.46232    -7.21871     0.00000    -7.90347     0.00000
  largest force 21.3 meV/Å
point 10
DAV:  11    -0.401658331081E+03    0.20979E-06   -0.61108E-06 28695   0.223E-02
   1 F= -.40165833E+03 E0= -.40165833E+03  d E =0.000000E+00
  in kB      -7.12409    -6.97225    -6.82133     0.00000    -8.42005     0.00000
  largest force 5.1 meV/Å
```

The last point's cell, positions and forces are:

```
  volume of cell :      487.95
      direct lattice vectors                 reciprocal lattice vectors
    -0.000000000 -3.673590384  0.000000000     0.000000000 -0.272213256  0.048692087
     7.231493730  0.000000000  0.000000000     0.138284017  0.000000000  0.000000000
    -0.000000000  3.285498401 18.367588591    -0.000000000  0.000000000  0.054443728

 POSITION                                       TOTAL-FORCE (eV/Angst)
 -----------------------------------------------------------------------------------
      3.61575     -1.72377      5.10992        -0.000000      0.000464     -0.000112
      5.40978      1.49703     16.40811        -0.001341      0.001971      0.000954
      3.61575     -0.44513     14.48737        -0.000000      0.002880      0.002345
      5.42944      0.07770      0.96437         0.000288      0.001925      0.000211
      0.00000     -1.71923      5.04793        -0.000000      0.000342      0.000987
      1.82172      1.49703     16.40811         0.001341      0.001971      0.000954
      0.00000     -0.43721     14.27694        -0.000000      0.000098     -0.000920
      1.80205      0.07770      0.96437        -0.000288      0.001925      0.000211
      5.45504      0.12120      5.92613        -0.000755     -0.001097     -0.000542
      3.61575     -0.33500     16.99718        -0.000000      0.001121     -0.000280
      4.94846     -0.46188     12.11006         0.002014      0.001107     -0.000904
      5.94858     -1.70011      7.56658        -0.001533      0.002668      0.000116
      5.39631      1.39410     13.78731        -0.000520     -0.003184     -0.001047
      3.61575     -1.76822      0.35606        -0.000000      0.000019     -0.000919
      3.61575      0.09401      3.07564        -0.000000     -0.002782     -0.000715
      5.42206     -1.74067      3.03991         0.000517     -0.004960      0.000834
      1.77646      0.12120      5.92613         0.000755     -0.001097     -0.000542
      0.00000     -0.33969     16.83208        -0.000000      0.003852      0.000895
      2.28304     -0.46188     12.11006        -0.002014      0.001107     -0.000904
      1.28292     -1.70011      7.56658         0.001533      0.002668      0.000116
      1.83519      1.39410     13.78731         0.000520     -0.003184     -0.001047
      0.00000     -1.76747      0.25287        -0.000000      0.001114     -0.001760
      0.00000      0.09685      3.03769        -0.000000     -0.004207     -0.001293
      1.80943     -1.74067      3.03991        -0.000517     -0.004960      0.000834
      3.61575      0.13267      8.96664        -0.000000     -0.000358      0.000803
      0.00000      1.37612     10.70971        -0.000000      0.000596      0.001726
 -----------------------------------------------------------------------------------
    total drift:                                0.000000     -0.035900      0.024008
```

The table follows the longest of each kind of bond that the unstrained crystal has, which are the contacts within 1.2 times an atom's nearest distance and under 1 Å longer than the sum of the covalent radii. Together, the steps are:

| strain (%) | stress (GPa) | energy (meV/atom) | volume (Å³/atom) | space group | longest Ba–Ba (Å) | longest Ba–Ge (Å) | longest Ge–Ge (Å) | longest Ge–Ti (Å) |
| --- | --- | --- | --- | --- | --- | --- | --- | --- |
| 0.00 | 0.000 | 0.00 | 18.473 | Amm2 | 3.868 | 3.625 | 2.690 | 2.960 |
| 4.00 | 1.417 | 3.35 | 18.530 | Pm | 3.911 | 3.873 | 2.684 | 2.961 |
| 8.02 | 0.842 | 10.08 | 18.767 | Pm | 4.202 | 4.598 | 2.665 | 2.957 |

In the relaxed steps the other five stresses stay within 0.033 GPa of the unstrained cell's. The first step's rise in stress over its strain is 35.4 GPa, where the elastic tensor, calculated separately, gives 37.7 for a very small one. The work of a step is the mean of stress times volume at its two ends, times its logarithmic strain, summed over the components. Up to step 1 that comes to 3.3 meV per atom, against a rise in energy of 3.3.

The highest stress is 1.42 GPa, at step 1, so the peak lies at a strain between 0.0 and 8.0%. If the curve bends downwards, no step rises by more than the one before it, so the peak is at most 2 × 1.417 − 0.000 = 2.83 GPa. The strength is then 1.42 to 2.83 GPa. At step 2 the bond that has stretched most in proportion, which need not be the longest, is Ba–Ge, from 3.59 Å at rest to 4.58.

### All the loads

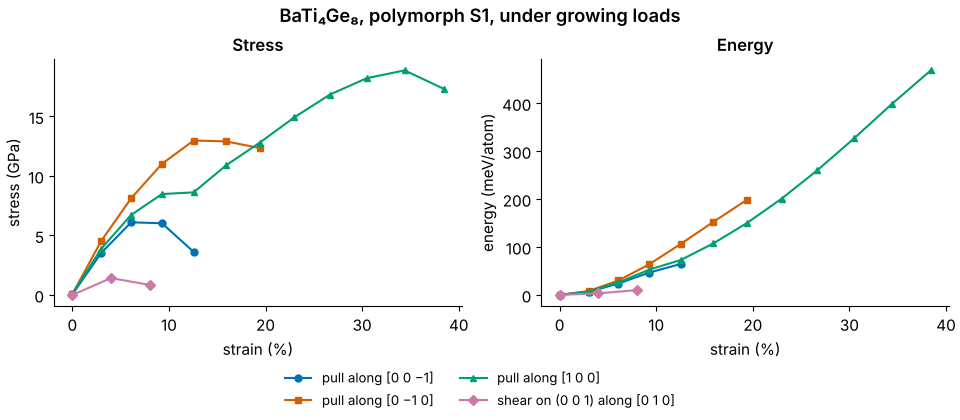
The stress (left) and the energy (right) of polymorph S1 along each load, with the other strains and the atoms relaxed at every step. A curve's peak, which lies near its highest point, is its ideal strength.

These strengths are for a perfect crystal at 0 K, with its symmetry kept, and along these loads alone. The weakest direction may be another, and vibrations and flaws would lower them all. Their ranges come from the steps' size alone, and leave out the k-mesh and the functional's error.

## Vibrations at the zone centre, in DFT: polymorph S1 of BaTi4Ge8

### The relaxed cell

Frequencies are curvatures of the energy at its minimum, and a low one moves a lot with a small error in the structure. So the cell and the atoms were relaxed again with the settings that give the forces: r²SCAN+rVV10 in our DFT code, with projector-augmented waves up to 500 eV and a mesh of 10×5×2 k-points through Γ. All the runs here are without spin polarisation or spin–orbit coupling, so what follows holds for the unpolarised crystal only. Our DFT code's steps follow, between which the energy can also shift slightly as the basis follows the cell. The aim was forces under 0.004 eV/Å and stresses under 0.01 GPa.

| Step | Energy above the lowest (meV/atom) | Largest force component (eV/Å) | Pressure (GPa) |
| --- | --- | --- | --- |
| 1 | 0.196 | 0.0724 | -0.022 |
| 2 | 0.149 | 0.0580 | 0.006 |
| 3 | 0.008 | 0.0264 | 0.007 |
| 4 | 0.001 | 0.0102 | -0.003 |
| 5 | 0.000 | 0.0021 | -0.005 |

The volume went from 18.463 to 18.457 Å³ per atom. The total energy at rest is -3876.6762 eV per atom, which compares only with runs of the same build and settings. The space group is Amm2 and the point group mm2. The primitive cell that it returned, averaged over that symmetry, has these vectors, as rows in Å. They fix the Cartesian axes x, y and z of every tensor below:

```
 0.0000  -3.6680   0.0000
 7.2403   0.0000   0.0000
 0.0000   1.8340  18.0696
```

The conventional cell, to whose axes a, b and c the modes' labels refer, is:

```
 7.2403   0.0000   0.0000
 0.0000   3.6680   0.0000
 0.0000   0.0000  36.1393
```

| Atom | Fractional coordinates in the primitive cell |
| --- | --- |
| Ti1 | 0.64108 0.50000 0.28216 |
| Ti2 | 0.44547 0.74796 0.89093 |
| Ti3 | 0.89246 0.50000 0.78492 |
| Ti4 | 0.02649 0.75088 0.05298 |
| Ti5 | 0.63949 0.00000 0.27898 |
| Ti6 | 0.44547 0.25204 0.89093 |
| Ti7 | 0.88651 0.00000 0.77302 |
| Ti8 | 0.02649 0.24912 0.05298 |
| Ge1 | 0.16346 0.75444 0.32692 |
| Ge2 | 0.96200 0.50000 0.92399 |
| Ge3 | 0.82669 0.68540 0.65337 |
| Ge4 | 0.70887 0.82227 0.41773 |
| Ge5 | 0.37290 0.74603 0.74580 |
| Ge6 | 0.50968 0.50000 0.01935 |
| Ge7 | 0.08479 0.50000 0.16959 |
| Ge8 | 0.58402 0.74973 0.16804 |
| Ge9 | 0.16346 0.24556 0.32692 |
| Ge10 | 0.95738 0.00000 0.91475 |
| Ge11 | 0.82669 0.31460 0.65337 |
| Ge12 | 0.70887 0.17773 0.41773 |
| Ge13 | 0.37290 0.25397 0.74580 |
| Ge14 | 0.50678 0.00000 0.01357 |
| Ge15 | 0.08385 0.00000 0.16770 |
| Ge16 | 0.58402 0.25027 0.16804 |
| Ba1 | 0.24880 0.50000 0.49760 |
| Ba2 | 0.28632 0.00000 0.57265 |

On the 10×5×2 k-mesh, r²SCAN+rVV10 gives this structure no gap. The levels are filled as a metal's, with a Gaussian smearing of 0.1 eV, and the frequencies can depend on both that width and the mesh. The response to an electric field wasn't calculated, as that is done here only for gaps above 0.3 eV.

### Displaced cells and force constants

Each atom that symmetry doesn't relate to an earlier one was moved by 0.015 Å, in as many directions as its site's symmetry needs, and in both senses unless symmetry turns one into the other. That takes 52 cells, where there would be 156 without symmetry. Our DFT code returned these energies in eV (at zero smearing) and forces along x, y and z in eV/Å, with the shifts in Å:

```
at rest; energy -100793.581476
Ti1 0.00000 0.00185 -0.00013
Ti2 0.00080 0.00099 0.00008
Ti3 0.00000 0.00007 -0.00207
Ti4 0.00006 -0.00151 0.00003
Ti5 0.00000 0.00171 0.00052
Ti6 -0.00080 0.00099 0.00008
Ti7 0.00000 0.00078 0.00007
Ti8 -0.00006 -0.00151 0.00003
Ge1 -0.00015 -0.00114 0.00032
Ge2 0.00000 -0.00004 0.00028
Ge3 -0.00051 -0.00022 -0.00044
Ge4 -0.00029 0.00046 0.00016
Ge5 0.00016 -0.00077 -0.00053
Ge6 0.00000 0.00028 0.00015
Ge7 0.00000 -0.00054 0.00079
Ge8 0.00029 0.00057 -0.00015
Ge9 0.00015 -0.00114 0.00032
Ge10 0.00000 -0.00044 0.00011
Ge11 0.00051 -0.00022 -0.00044
Ge12 0.00029 0.00046 0.00016
Ge13 -0.00016 -0.00077 -0.00053
Ge14 0.00000 0.00060 -0.00042
Ge15 0.00000 -0.00071 0.00067
Ge16 -0.00029 0.00057 -0.00015
Ba1 0.00000 -0.00023 -0.00031
Ba2 0.00000 -0.00007 0.00141

Ti1 moved by 0.00555 0.00141 0.01386; energy -100793.580454
Ti1 -0.04419 -0.00633 -0.10995
Ti2 0.00053 0.00097 0.00011
Ti3 0.00006 0.00005 -0.00150
Ti4 -0.00212 -0.00142 0.00845
Ti5 0.00249 0.00259 -0.00303
Ti6 -0.00034 0.00095 0.00055
Ti7 -0.00005 0.00084 0.00074
Ti8 0.00573 -0.00139 0.01224
Ge1 0.02289 0.00110 0.00636
Ge2 0.00001 -0.00004 -0.00237
Ge3 0.00003 -0.00015 0.00017
Ge4 -0.00714 0.00055 0.01070
Ge5 0.00023 -0.00077 -0.00076
Ge6 0.00020 0.00031 -0.00235
Ge7 0.00435 0.00146 0.03814
Ge8 -0.00460 0.00114 0.01382
Ge9 0.00770 0.00097 0.00498
Ge10 -0.00007 -0.00044 -0.00167
Ge11 0.00012 -0.00016 -0.00008
Ge12 0.00299 0.00054 0.00392
Ge13 -0.00026 -0.00079 -0.00087
Ge14 -0.00002 0.00068 -0.00057
Ge15 0.00118 -0.00124 0.00081
Ge16 0.01111 0.00112 0.02230
Ba1 -0.00068 -0.00033 0.00007
Ba2 -0.00010 -0.00016 -0.00020

Ti1 moved by -0.00555 -0.00141 -0.01386; energy -100793.580675
Ti1 0.04465 0.01011 0.11383
Ti2 0.00108 0.00102 0.00003
Ti3 -0.00002 0.00008 -0.00258
Ti4 0.00220 -0.00162 -0.00846
Ti5 -0.00251 0.00078 0.00437
Ti6 -0.00126 0.00102 -0.00040
Ti7 0.00005 0.00071 -0.00061
Ti8 -0.00599 -0.00162 -0.01241
Ge1 -0.02242 -0.00314 -0.00580
Ge2 -0.00002 -0.00004 0.00295
Ge3 -0.00107 -0.00029 -0.00104
Ge4 0.00640 0.00037 -0.01017
Ge5 0.00008 -0.00076 -0.00031
Ge6 -0.00021 0.00026 0.00268
Ge7 -0.00420 -0.00279 -0.03846
Ge8 0.00545 0.00001 -0.01452
Ge9 -0.00731 -0.00324 -0.00437
Ge10 0.00007 -0.00044 0.00191
Ge11 0.00092 -0.00029 -0.00078
Ge12 -0.00233 0.00038 -0.00368
Ge13 -0.00005 -0.00074 -0.00020
Ge14 0.00003 0.00052 -0.00023
Ge15 -0.00119 -0.00018 0.00034
Ge16 -0.01312 0.00002 -0.02439
Ba1 0.00070 -0.00012 -0.00065
Ba2 0.00009 0.00001 0.00297

Ti2 moved by 0.00000 0.00151 0.01492; energy -100793.580564
Ti1 -0.00058 0.00183 0.00014
Ti2 0.00013 -0.01151 -0.11921
Ti3 0.00257 -0.00004 0.00247
Ti4 -0.00060 -0.00138 0.00910
Ti5 0.00089 0.00172 0.00047
Ti6 -0.00135 0.00038 0.00871
Ti7 -0.00286 0.00100 0.00047
Ti8 0.00097 -0.00214 0.00649
Ge1 0.00008 -0.00115 0.00020
Ge2 -0.01456 0.00547 0.00510
Ge3 -0.00238 -0.00059 -0.00247
Ge4 -0.00015 0.00044 0.00039
Ge5 -0.00110 -0.00017 0.06022
Ge6 -0.00794 0.00084 0.00876
Ge7 -0.00127 -0.00042 0.00253
Ge8 0.00012 0.00066 -0.00305
Ge9 0.00000 -0.00108 -0.00019
Ge10 0.01218 0.00524 0.00270
Ge11 0.00226 -0.00027 0.00117
Ge12 -0.00026 0.00047 0.00084
Ge13 0.00286 -0.00044 0.00116
Ge14 0.01022 0.00132 0.01041
Ge15 0.00104 -0.00064 0.00199
Ge16 -0.00062 0.00066 0.00094
Ba1 0.00016 -0.00030 -0.00055
Ba2 0.00021 0.00011 0.00119

Ti2 moved by 0.00000 -0.00151 -0.01492; energy -100793.580577
Ti1 0.00059 0.00188 -0.00041
Ti2 0.00156 0.01315 0.12236
Ti3 -0.00255 0.00016 -0.00687
Ti4 0.00075 -0.00161 -0.00863
Ti5 -0.00090 0.00170 0.00059
Ti6 -0.00026 0.00154 -0.00857
Ti7 0.00298 0.00055 -0.00055
Ti8 -0.00106 -0.00085 -0.00626
Ge1 -0.00036 -0.00113 0.00044
Ge2 0.01453 -0.00536 -0.00463
Ge3 0.00131 0.00015 0.00133
Ge4 -0.00043 0.00048 -0.00009
Ge5 0.00142 -0.00134 -0.06500
Ge6 0.00741 -0.00027 -0.00796
Ge7 0.00117 -0.00066 -0.00093
Ge8 0.00046 0.00048 0.00274
Ge9 0.00030 -0.00121 0.00082
Ge10 -0.01236 -0.00599 -0.00266
Ge11 -0.00123 -0.00016 -0.00209
Ge12 0.00083 0.00045 -0.00053
Ge13 -0.00321 -0.00110 -0.00222
Ge14 -0.00958 -0.00011 -0.01059
Ge15 -0.00098 -0.00080 -0.00066
Ge16 0.00008 0.00049 -0.00120
Ba1 -0.00016 -0.00015 -0.00005
Ba2 -0.00025 -0.00026 0.00160

Ti2 moved by 0.01500 0.00000 0.00000; energy -100793.580325
Ti1 0.00026 0.00186 -0.00055
Ti2 -0.14689 0.00097 -0.00182
Ti3 0.00037 0.00006 -0.00319
Ti4 -0.00016 -0.00151 0.00124
Ti5 0.00047 0.00172 0.00185
Ti6 0.00792 0.00096 0.00073
Ti7 -0.00044 0.00080 0.00153
Ti8 0.00504 -0.00149 -0.00024
Ge1 -0.00035 -0.00115 0.00019
Ge2 0.04976 -0.00004 -0.00993
Ge3 0.00118 -0.00024 -0.00153
Ge4 -0.00049 0.00046 0.00011
Ge5 -0.00404 -0.00077 0.00045
Ge6 0.00919 0.00028 -0.00404
Ge7 -0.00032 -0.00053 -0.00028
Ge8 0.00102 0.00057 -0.00007
Ge9 0.00015 -0.00115 0.00014
Ge10 0.05400 -0.00044 0.00646
Ge11 0.00268 -0.00022 0.00090
Ge12 0.00050 0.00046 -0.00011
Ge13 0.00766 -0.00076 -0.00002
Ge14 0.01276 0.00060 0.00786
Ge15 -0.00058 -0.00072 0.00075
Ge16 0.00006 0.00056 0.00000
Ba1 0.00009 -0.00021 -0.00046
Ba2 0.00018 -0.00006 0.00004

Ti2 moved by -0.01500 0.00000 0.00000; energy -100793.580430
Ti1 -0.00025 0.00185 0.00024
Ti2 0.14833 0.00097 -0.00039
Ti3 -0.00077 0.00007 -0.00092
Ti4 0.00021 -0.00152 -0.00151
Ti5 -0.00048 0.00169 -0.00081
Ti6 -0.00959 0.00100 -0.00037
Ti7 0.00069 0.00076 -0.00135
Ti8 -0.00513 -0.00151 0.00036
Ge1 0.00006 -0.00113 0.00046
Ge2 -0.05187 -0.00004 0.01118
Ge3 -0.00218 -0.00021 0.00067
Ge4 -0.00010 0.00046 0.00021
Ge5 0.00441 -0.00077 -0.00101
Ge6 -0.00952 0.00029 0.00444
Ge7 0.00030 -0.00055 0.00185
Ge8 -0.00045 0.00057 -0.00019
Ge9 0.00015 -0.00113 0.00051
Ge10 -0.05169 -0.00044 -0.00558
Ge11 -0.00157 -0.00022 -0.00171
Ge12 0.00008 0.00046 0.00043
Ge13 -0.00798 -0.00077 -0.00086
Ge14 -0.01236 0.00061 -0.00855
Ge15 0.00059 -0.00071 0.00058
Ge16 -0.00061 0.00058 -0.00027
Ba1 -0.00008 -0.00024 -0.00014
Ba2 -0.00019 -0.00008 0.00271

Ti3 moved by 0.00555 0.00141 0.01386; energy -100793.580171
Ti1 0.00004 0.00184 0.00039
Ti2 -0.00004 0.00092 0.00549
Ti3 -0.05207 -0.01096 -0.19168
Ti4 0.00308 -0.00149 0.00097
Ti5 0.00003 0.00170 0.00024
Ti6 0.00046 0.00092 0.00357
Ti7 0.00568 0.00060 0.00386
Ti8 -0.00354 -0.00148 0.00011
Ge1 -0.00023 -0.00112 0.00008
Ge2 -0.00104 0.00017 0.09034
Ge3 -0.01562 0.00058 0.02000
Ge4 -0.00084 0.00046 0.00107
Ge5 0.00328 0.00375 0.00287
Ge6 0.00073 0.00032 -0.00187
Ge7 0.00022 -0.00052 -0.00020
Ge8 0.00050 0.00052 0.00051
Ge9 0.00026 -0.00111 0.00008
Ge10 0.00236 -0.00002 0.00439
Ge11 0.02098 0.00058 0.03436
Ge12 0.00070 0.00047 0.00096
Ge13 0.03314 0.00359 0.00987
Ge14 0.00068 0.00048 0.00465
Ge15 0.00021 -0.00064 0.00154
Ge16 -0.00051 0.00051 0.00043
Ba1 -0.00017 -0.00014 0.00108
Ba2 0.00172 0.00010 0.00689

Ti3 moved by -0.00555 -0.00141 -0.01386; energy -100793.579864
Ti1 -0.00004 0.00186 -0.00069
Ti2 0.00164 0.00111 -0.00510
Ti3 0.05430 0.01139 0.18459
Ti4 -0.00292 -0.00154 -0.00088
Ti5 -0.00004 0.00172 0.00084
Ti6 -0.00205 0.00107 -0.00320
Ti7 -0.00564 0.00096 -0.00377
Ti8 0.00343 -0.00152 -0.00010
Ge1 -0.00006 -0.00117 0.00056
Ge2 0.00063 -0.00031 -0.08517
Ge3 0.01549 -0.00103 -0.02129
Ge4 0.00023 0.00046 -0.00077
Ge5 -0.00298 -0.00527 -0.00391
Ge6 -0.00074 0.00026 0.00233
Ge7 -0.00022 -0.00056 0.00180
Ge8 0.00007 0.00063 -0.00079
Ge9 0.00003 -0.00117 0.00057
Ge10 -0.00225 -0.00085 -0.00417
Ge11 -0.02147 -0.00103 -0.03702
Ge12 -0.00009 0.00045 -0.00067
Ge13 -0.03477 -0.00543 -0.01096
Ge14 -0.00068 0.00072 -0.00533
Ge15 -0.00022 -0.00079 -0.00026
Ge16 -0.00003 0.00063 -0.00073
Ba1 0.00016 -0.00031 -0.00170
Ba2 -0.00177 -0.00025 -0.00415

Ti4 moved by 0.00000 0.00151 0.01492; energy -100793.580503
Ti1 -0.00522 0.00198 0.01121
Ti2 0.00214 0.00114 0.00888
Ti3 0.00105 0.00011 -0.00153
Ti4 -0.00598 -0.01444 -0.13472
Ti5 0.00699 0.00188 0.01227
Ti6 -0.00051 0.00032 0.00637
Ti7 0.00194 0.00082 0.00015
Ti8 0.00014 -0.00064 0.00243
Ge1 0.00020 -0.00103 -0.00165
Ge2 0.00299 -0.00005 0.01215
Ge3 -0.00147 -0.00033 -0.00023
Ge4 0.00020 0.00043 -0.00173
Ge5 -0.00022 -0.00071 -0.00013
Ge6 0.01192 0.00519 0.00336
Ge7 -0.00543 0.00022 0.01668
Ge8 -0.00016 0.00261 0.03662
Ge9 -0.00002 -0.00090 0.00021
Ge10 -0.00106 -0.00051 0.00732
Ge11 -0.00067 -0.00016 -0.00123
Ge12 -0.00105 0.00051 -0.00042
Ge13 0.00008 -0.00080 -0.00058
Ge14 -0.01334 0.00480 0.00500
Ge15 0.00887 0.00001 0.01919
Ge16 -0.00154 -0.00007 -0.00081
Ba1 -0.00021 -0.00027 -0.00005
Ba2 0.00039 -0.00007 0.00123

Ti4 moved by 0.00000 -0.00151 -0.01492; energy -100793.580448
Ti1 0.00518 0.00174 -0.01116
Ti2 -0.00060 0.00084 -0.00884
Ti3 -0.00114 0.00003 -0.00264
Ti4 0.00619 0.01141 0.13170
Ti5 -0.00692 0.00155 -0.01086
Ti6 -0.00110 0.00162 -0.00638
Ti7 -0.00187 0.00075 -0.00003
Ti8 -0.00022 -0.00231 -0.00243
Ge1 -0.00050 -0.00125 0.00219
Ge2 -0.00349 -0.00002 -0.01217
Ge3 0.00046 -0.00011 -0.00066
Ge4 -0.00081 0.00049 0.00202
Ge5 0.00055 -0.00083 -0.00095
Ge6 -0.01198 -0.00478 -0.00290
Ge7 0.00466 -0.00128 -0.01436
Ge8 0.00069 -0.00121 -0.03489
Ge9 0.00034 -0.00137 0.00038
Ge10 0.00135 -0.00036 -0.00744
Ge11 0.00167 -0.00028 0.00041
Ge12 0.00164 0.00041 0.00071
Ge13 -0.00038 -0.00074 -0.00048
Ge14 0.01352 -0.00377 -0.00571
Ge15 -0.00799 -0.00143 -0.01707
Ge16 0.00098 0.00118 0.00056
Ba1 0.00019 -0.00019 -0.00059
Ba2 -0.00038 -0.00007 0.00156

Ti4 moved by 0.01500 0.00000 0.00000; energy -100793.580361
Ti1 0.00500 0.00187 -0.00449
Ti2 0.00061 0.00098 -0.00044
Ti3 -0.00065 0.00008 0.00146
Ti4 -0.14553 -0.00151 -0.00581
Ti5 0.00573 0.00171 0.00569
Ti6 0.00429 0.00097 -0.00102
Ti7 -0.00175 0.00080 -0.00267
Ti8 0.00187 -0.00147 -0.00022
Ge1 -0.00081 -0.00118 0.00052
Ge2 0.00274 0.00002 0.00640
Ge3 -0.00028 -0.00024 -0.00061
Ge4 -0.00049 0.00047 -0.00002
Ge5 0.00003 -0.00077 -0.00006
Ge6 0.05031 0.00024 0.00390
Ge7 0.00630 -0.00051 -0.00856
Ge8 0.01007 0.00056 0.00009
Ge9 0.00022 -0.00116 0.00048
Ge10 0.00127 -0.00043 -0.00247
Ge11 -0.00025 -0.00024 -0.00118
Ge12 0.00048 0.00044 -0.00025
Ge13 0.00048 -0.00079 -0.00025
Ge14 0.04948 0.00060 -0.00538
Ge15 0.00875 -0.00073 0.01226
Ge16 0.00196 0.00055 0.00129
Ba1 -0.00006 -0.00019 -0.00013
Ba2 0.00026 -0.00005 0.00146

Ti4 moved by -0.01500 0.00000 0.00000; energy -100793.580404
Ti1 -0.00498 0.00183 0.00419
Ti2 0.00099 0.00100 0.00091
Ti3 0.00065 0.00006 -0.00556
Ti4 0.14594 -0.00150 0.00642
Ti5 -0.00579 0.00170 -0.00459
Ti6 -0.00588 0.00099 0.00101
Ti7 0.00178 0.00075 0.00280
Ti8 -0.00188 -0.00152 0.00014
Ge1 0.00052 -0.00110 0.00012
Ge2 -0.00306 -0.00009 -0.00604
Ge3 -0.00078 -0.00020 -0.00029
Ge4 -0.00010 0.00045 0.00033
Ge5 0.00028 -0.00076 -0.00097
Ge6 -0.05225 0.00032 -0.00437
Ge7 -0.00683 -0.00057 0.01072
Ge8 -0.00955 0.00058 -0.00037
Ge9 0.00007 -0.00112 0.00011
Ge10 -0.00108 -0.00045 0.00259
Ge11 0.00130 -0.00021 0.00030
Ge12 0.00011 0.00048 0.00057
Ge13 -0.00079 -0.00075 -0.00077
Ge14 -0.04776 0.00061 0.00378
Ge15 -0.00817 -0.00070 -0.01031
Ge16 -0.00252 0.00059 -0.00155
Ba1 0.00006 -0.00026 -0.00051
Ba2 -0.00025 -0.00009 0.00133

Ti5 moved by 0.00555 0.00141 0.01386; energy -100793.579958
Ti1 0.00253 0.00280 -0.00386
Ti2 0.00221 0.00098 0.00035
Ti3 0.00005 0.00006 -0.00237
Ti4 0.00686 -0.00132 0.01322
Ti5 -0.05910 -0.01158 -0.17108
Ti6 -0.00185 0.00098 -0.00032
Ti7 -0.00011 0.00076 0.00043
Ti8 -0.00269 -0.00131 0.00809
Ge1 0.00535 0.00244 0.00487
Ge2 -0.00007 -0.00011 -0.00027
Ge3 -0.00167 -0.00020 0.00059
Ge4 -0.00692 0.00089 0.02117
Ge5 -0.00031 -0.00075 -0.00111
Ge6 0.00005 0.00039 -0.00002
Ge7 0.00078 -0.00103 0.00203
Ge8 0.01624 0.00115 0.02911
Ge9 0.02746 0.00259 0.00997
Ge10 -0.00001 -0.00044 -0.00204
Ge11 0.00157 -0.00019 0.00081
Ge12 0.01082 0.00089 0.03385
Ge13 0.00030 -0.00075 -0.00110
Ge14 0.00007 0.00065 -0.00344
Ge15 0.00484 0.00195 0.03467
Ge16 -0.00721 0.00116 0.01696
Ba1 0.00101 -0.00001 0.00620
Ba2 -0.00017 0.00005 0.00331

Ti5 moved by -0.00555 -0.00141 -0.01386; energy -100793.580260
Ti1 -0.00247 0.00086 0.00356
Ti2 -0.00060 0.00100 -0.00020
Ti3 -0.00002 0.00008 -0.00177
Ti4 -0.00691 -0.00171 -0.01343
Ti5 0.05895 0.01497 0.17366
Ti6 0.00025 0.00098 0.00046
Ti7 0.00011 0.00079 -0.00028
Ti8 0.00255 -0.00168 -0.00821
Ge1 -0.00551 -0.00466 -0.00409
Ge2 0.00007 0.00004 0.00085
Ge3 0.00063 -0.00025 -0.00142
Ge4 0.00566 0.00003 -0.02022
Ge5 0.00064 -0.00078 0.00004
Ge6 -0.00004 0.00017 0.00042
Ge7 -0.00089 -0.00004 -0.00059
Ge8 -0.01736 0.00000 -0.03122
Ge9 -0.02610 -0.00458 -0.00906
Ge10 0.00000 -0.00044 0.00229
Ge11 -0.00053 -0.00026 -0.00163
Ge12 -0.00925 0.00004 -0.03173
Ge13 -0.00063 -0.00078 0.00004
Ge14 -0.00008 0.00055 0.00265
Ge15 -0.00468 -0.00366 -0.03521
Ge16 0.00703 -0.00001 -0.01759
Ba1 -0.00101 -0.00044 -0.00675
Ba2 0.00022 -0.00019 -0.00055

Ti7 moved by 0.00555 0.00141 0.01386; energy -100793.580670
Ti1 -0.00005 0.00187 0.00054
Ti2 0.00192 0.00122 -0.00052
Ti3 0.00575 -0.00012 0.00169
Ti4 -0.00313 -0.00152 0.00082
Ti5 -0.00011 0.00169 0.00089
Ti6 -0.00237 0.00120 0.00174
Ti7 -0.04128 -0.00932 -0.10600
Ti8 0.00182 -0.00150 -0.00059
Ge1 0.00008 -0.00113 0.00021
Ge2 0.00183 0.00012 0.00394
Ge3 -0.00623 0.00016 0.01627
Ge4 -0.00045 0.00048 0.00153
Ge5 0.02444 0.00337 0.00298
Ge6 0.00071 0.00024 0.00307
Ge7 0.00048 -0.00054 0.00141
Ge8 0.00021 0.00057 0.00008
Ge9 0.00019 -0.00115 0.00018
Ge10 0.00044 -0.00005 0.07127
Ge11 0.00243 0.00014 0.00364
Ge12 0.00063 0.00049 0.00158
Ge13 0.01204 0.00355 0.00216
Ge14 0.00043 0.00052 -0.00422
Ge15 0.00012 -0.00070 0.00005
Ge16 -0.00041 0.00057 0.00024
Ba1 -0.00040 -0.00021 -0.00349
Ba2 0.00095 0.00006 0.00053

Ti7 moved by -0.00555 -0.00141 -0.01386; energy -100793.580595
Ti1 0.00005 0.00183 -0.00082
Ti2 -0.00031 0.00077 0.00071
Ti3 -0.00557 0.00029 -0.00594
Ti4 0.00323 -0.00151 -0.00078
Ti5 0.00011 0.00173 0.00018
Ti6 0.00072 0.00077 -0.00138
Ti7 0.04231 0.01110 0.10229
Ti8 -0.00192 -0.00150 0.00066
Ge1 -0.00039 -0.00115 0.00043
Ge2 -0.00175 -0.00019 -0.00336
Ge3 0.00483 -0.00060 -0.01753
Ge4 -0.00015 0.00044 -0.00121
Ge5 -0.02475 -0.00519 -0.00372
Ge6 -0.00070 0.00032 -0.00264
Ge7 -0.00047 -0.00054 0.00017
Ge8 0.00036 0.00057 -0.00037
Ge9 0.00012 -0.00113 0.00046
Ge10 -0.00061 -0.00087 -0.06709
Ge11 -0.00116 -0.00059 -0.00452
Ge12 -0.00004 0.00043 -0.00126
Ge13 -0.01263 -0.00501 -0.00331
Ge14 -0.00042 0.00069 0.00350
Ge15 -0.00012 -0.00073 0.00128
Ge16 -0.00015 0.00058 -0.00051
Ba1 0.00042 -0.00025 0.00282
Ba2 -0.00098 -0.00024 0.00196

Ge1 moved by 0.00000 0.00151 0.01492; energy -100793.580827
Ti1 0.00194 0.00398 0.00572
Ti2 0.00067 0.00100 -0.00003
Ti3 0.00003 0.00007 -0.00232
Ti4 0.00026 -0.00139 -0.00186
Ti5 -0.00675 0.00541 0.00814
Ti6 -0.00062 0.00103 -0.00040
Ti7 0.00004 0.00079 -0.00005
Ti8 -0.00023 -0.00131 -0.00005
Ge1 -0.01475 -0.01612 -0.09246
Ge2 0.00005 -0.00003 0.00048
Ge3 -0.00031 -0.00023 -0.00051
Ge4 0.01407 0.00809 0.05326
Ge5 0.00015 -0.00077 -0.00019
Ge6 -0.00009 0.00028 0.00070
Ge7 0.00447 -0.00026 0.00622
Ge8 0.00016 0.00078 0.01043
Ge9 -0.00223 -0.00053 -0.00169
Ge10 0.00002 -0.00045 0.00052
Ge11 -0.00016 -0.00024 0.00004
Ge12 0.01191 0.00068 0.00156
Ge13 -0.00027 -0.00074 -0.00050
Ge14 0.00016 0.00060 -0.00010
Ge15 -0.00402 -0.00054 0.00682
Ge16 -0.00049 0.00024 0.00002
Ba1 -0.00389 -0.00005 0.00533
Ba2 -0.00010 -0.00026 0.00090

Ge1 moved by 0.00000 -0.00151 -0.01492; energy -100793.580736
Ti1 -0.00185 -0.00044 -0.00587
Ti2 0.00094 0.00099 0.00022
Ti3 0.00001 0.00006 -0.00180
Ti4 -0.00013 -0.00163 0.00199
Ti5 0.00680 -0.00220 -0.00693
Ti6 -0.00098 0.00093 0.00060
Ti7 -0.00005 0.00076 0.00022
Ti8 0.00013 -0.00168 0.00011
Ge1 0.01338 0.01348 0.09048
Ge2 -0.00005 -0.00004 0.00006
Ge3 -0.00073 -0.00021 -0.00035
Ge4 -0.01361 -0.00645 -0.05060
Ge5 0.00016 -0.00076 -0.00088
Ge6 0.00009 0.00029 -0.00043
Ge7 -0.00459 -0.00081 -0.00474
Ge8 0.00041 0.00034 -0.01099
Ge9 0.00260 -0.00175 0.00244
Ge10 -0.00002 -0.00043 -0.00033
Ge11 0.00121 -0.00021 -0.00091
Ge12 -0.01132 0.00025 -0.00128
Ge13 -0.00004 -0.00079 -0.00057
Ge14 -0.00017 0.00060 -0.00076
Ge15 0.00415 -0.00089 -0.00562
Ge16 -0.00010 0.00090 -0.00030
Ba1 0.00373 -0.00040 -0.00563
Ba2 0.00006 0.00012 0.00185

Ge1 moved by 0.01500 0.00000 0.00000; energy -100793.580622
Ti1 0.04011 0.00185 0.00773
Ti2 0.00060 0.00098 0.00031
Ti3 0.00005 0.00008 -0.00219
Ti4 -0.00061 -0.00152 0.00038
Ti5 0.04415 0.00174 -0.01142
Ti6 -0.00080 0.00097 0.00023
Ti7 0.00036 0.00079 0.00016
Ti8 0.00002 -0.00150 0.00023
Ge1 -0.11820 -0.00114 -0.01299
Ge2 -0.00004 -0.00001 0.00055
Ge3 -0.00008 -0.00022 -0.00056
Ge4 0.00732 0.00044 0.01763
Ge5 0.00029 -0.00079 -0.00080
Ge6 0.00003 0.00027 -0.00045
Ge7 0.00093 -0.00052 0.00713
Ge8 -0.00288 0.00057 0.00009
Ge9 0.01464 -0.00117 0.00281
Ge10 0.00004 -0.00043 -0.00024
Ge11 0.00023 -0.00023 -0.00087
Ge12 0.00641 0.00046 0.00516
Ge13 -0.00042 -0.00078 -0.00045
Ge14 0.00022 0.00060 -0.00028
Ge15 0.00144 -0.00074 -0.00533
Ge16 0.00203 0.00057 -0.00095
Ba1 0.00316 -0.00020 -0.00631
Ba2 0.00103 -0.00004 0.00045

Ge1 moved by -0.01500 0.00000 0.00000; energy -100793.580559
Ti1 -0.04133 0.00186 -0.00867
Ti2 0.00101 0.00100 -0.00014
Ti3 -0.00002 0.00005 -0.00197
Ti4 0.00072 -0.00151 -0.00033
Ti5 -0.04282 0.00167 0.01169
Ti6 -0.00080 0.00099 -0.00007
Ti7 -0.00037 0.00076 -0.00005
Ti8 -0.00013 -0.00149 -0.00013
Ge1 0.11802 -0.00114 0.01527
Ge2 0.00003 -0.00006 0.00001
Ge3 -0.00093 -0.00022 -0.00032
Ge4 -0.00838 0.00048 -0.01769
Ge5 0.00003 -0.00074 -0.00026
Ge6 -0.00002 0.00030 0.00076
Ge7 -0.00089 -0.00056 -0.00562
Ge8 0.00344 0.00057 -0.00033
Ge9 -0.01427 -0.00111 -0.00205
Ge10 -0.00003 -0.00045 0.00045
Ge11 0.00078 -0.00021 -0.00001
Ge12 -0.00551 0.00046 -0.00481
Ge13 0.00010 -0.00075 -0.00062
Ge14 -0.00023 0.00061 -0.00055
Ge15 -0.00152 -0.00069 0.00656
Ge16 -0.00256 0.00057 0.00061
Ba1 -0.00331 -0.00025 0.00583
Ba2 -0.00099 -0.00010 0.00244

Ge2 moved by 0.00555 0.00141 0.01386; energy -100793.580105
Ti1 0.00002 0.00188 -0.00280
Ti2 0.00972 0.00602 -0.00076
Ti3 -0.00066 0.00035 0.08356
Ti4 0.00724 -0.00151 0.01301
Ti5 -0.00008 0.00170 -0.00002
Ti6 0.02748 0.00586 0.01005
Ti7 0.00174 0.00094 0.00370
Ti8 -0.00476 -0.00151 0.01018
Ge1 0.00009 -0.00117 0.00054
Ge2 -0.04614 -0.01603 -0.17574
Ge3 -0.00117 -0.00018 0.00123
Ge4 -0.00086 0.00046 -0.00011
Ge5 0.00063 -0.00084 -0.00071
Ge6 -0.00316 0.00596 0.05921
Ge7 0.00010 -0.00060 0.00128
Ge8 0.00085 0.00054 0.00205
Ge9 -0.00011 -0.00116 0.00050
Ge10 0.00930 -0.00030 -0.00774
Ge11 0.00100 -0.00018 0.00105
Ge12 0.00082 0.00046 -0.00012
Ge13 -0.00097 -0.00086 0.00012
Ge14 -0.00078 0.00066 -0.00316
Ge15 0.00041 -0.00067 0.00195
Ge16 -0.00064 0.00053 0.00084
Ba1 0.00002 -0.00022 -0.00031
Ba2 -0.00005 -0.00011 0.00219

Ge2 moved by -0.00555 -0.00141 -0.01386; energy -100793.580095
Ti1 -0.00001 0.00182 0.00252
Ti2 -0.00840 -0.00401 0.00103
Ti3 0.00101 -0.00016 -0.09194
Ti4 -0.00642 -0.00153 -0.01198
Ti5 0.00006 0.00171 0.00112
Ti6 -0.02964 -0.00419 -0.00981
Ti7 -0.00185 0.00060 -0.00359
Ti8 0.00459 -0.00150 -0.00998
Ge1 -0.00038 -0.00112 0.00010
Ge2 0.04651 0.01555 0.17769
Ge3 0.00014 -0.00027 -0.00211
Ge4 0.00027 0.00046 0.00042
Ge5 -0.00025 -0.00067 -0.00027
Ge6 0.00290 -0.00477 -0.05752
Ge7 -0.00009 -0.00047 0.00037
Ge8 -0.00031 0.00061 -0.00236
Ge9 0.00041 -0.00112 0.00014
Ge10 -0.00937 -0.00058 0.00800
Ge11 0.00000 -0.00027 -0.00197
Ge12 -0.00024 0.00047 0.00042
Ge13 0.00064 -0.00066 -0.00112
Ge14 0.00079 0.00055 0.00232
Ge15 -0.00045 -0.00076 -0.00064
Ge16 0.00010 0.00061 -0.00116
Ba1 -0.00002 -0.00023 -0.00031
Ba2 0.00005 -0.00004 0.00061

Ge3 moved by 0.00000 0.00151 0.01492; energy -100793.580356
Ti1 0.00035 0.00190 0.00038
Ti2 -0.00027 0.00062 -0.00168
Ti3 -0.02051 0.00094 0.02894
Ti4 -0.00010 -0.00160 0.00020
Ti5 -0.00028 0.00172 0.00171
Ti6 -0.00211 0.00091 0.00171
Ti7 0.01719 0.00116 0.01147
Ti8 0.00069 -0.00145 -0.00079
Ge1 -0.00027 -0.00115 0.00024
Ge2 0.00022 0.00002 0.00201
Ge3 0.01702 -0.00916 -0.13186
Ge4 -0.00177 0.00048 0.00290
Ge5 0.01601 0.00557 0.05663
Ge6 0.00011 0.00024 0.00045
Ge7 0.00007 -0.00059 0.00109
Ge8 -0.00007 0.00064 -0.00028
Ge9 0.00057 -0.00115 0.00080
Ge10 0.00011 -0.00041 0.00050
Ge11 -0.01175 -0.00041 0.00163
Ge12 0.00217 0.00048 0.00090
Ge13 -0.00530 -0.00055 -0.00005
Ge14 -0.00026 0.00064 -0.00081
Ge15 -0.00025 -0.00076 0.00075
Ge16 -0.00008 0.00063 -0.00028
Ba1 0.00395 0.00011 0.00869
Ba2 -0.01541 0.00120 0.01476

Ge3 moved by 0.00000 -0.00151 -0.01492; energy -100793.580662
Ti1 -0.00033 0.00181 -0.00065
Ti2 0.00192 0.00137 0.00211
Ti3 0.01988 -0.00081 -0.03172
Ti4 0.00021 -0.00143 -0.00023
Ti5 0.00029 0.00169 -0.00069
Ti6 0.00049 0.00106 -0.00156
Ti7 -0.01725 0.00039 -0.01112
Ti8 -0.00078 -0.00154 0.00084
Ge1 -0.00003 -0.00113 0.00040
Ge2 -0.00022 -0.00010 -0.00141
Ge3 -0.01828 0.00815 0.12729
Ge4 0.00117 0.00043 -0.00260
Ge5 -0.01480 -0.00643 -0.05530
Ge6 -0.00011 0.00032 -0.00012
Ge7 -0.00007 -0.00049 0.00050
Ge8 0.00064 0.00051 -0.00002
Ge9 -0.00028 -0.00113 -0.00015
Ge10 -0.00012 -0.00047 -0.00025
Ge11 0.01292 -0.00005 -0.00247
Ge12 -0.00163 0.00045 -0.00058
Ge13 0.00498 -0.00098 -0.00119
Ge14 0.00026 0.00057 -0.00001
Ge15 0.00025 -0.00067 0.00058
Ge16 -0.00050 0.00052 -0.00002
Ba1 -0.00417 -0.00060 -0.00971
Ba2 0.01560 -0.00140 -0.01192

Ge3 moved by 0.01500 0.00000 0.00000; energy -100793.581001
Ti1 0.00020 0.00186 0.00038
Ti2 0.00253 0.00097 -0.00175
Ti3 0.00757 0.00009 -0.02187
Ti4 0.00030 -0.00149 -0.00096
Ti5 -0.00013 0.00170 -0.00068
Ti6 0.00132 0.00097 -0.00167
Ti7 -0.00491 0.00079 -0.00384
Ti8 -0.00082 -0.00147 0.00117
Ge1 0.00028 -0.00116 0.00054
Ge2 -0.00022 0.00000 -0.00036
Ge3 -0.06276 -0.00025 0.01734
Ge4 -0.00106 0.00046 -0.00124
Ge5 0.00247 -0.00077 0.01213
Ge6 -0.00050 0.00026 -0.00043
Ge7 0.00000 -0.00052 0.00069
Ge8 0.00054 0.00056 -0.00025
Ge9 -0.00014 -0.00113 0.00102
Ge10 0.00034 -0.00041 0.00189
Ge11 0.02794 -0.00023 0.01205
Ge12 0.00115 0.00045 -0.00188
Ge13 0.00025 -0.00079 -0.00937
Ge14 0.00015 0.00058 0.00039
Ge15 0.00006 -0.00075 0.00055
Ge16 -0.00026 0.00058 -0.00013
Ba1 0.00142 -0.00022 0.00810
Ba2 0.02430 -0.00004 -0.01181

Ge3 moved by -0.01500 0.00000 0.00000; energy -100793.581007
Ti1 -0.00020 0.00184 -0.00064
Ti2 -0.00083 0.00102 0.00196
Ti3 -0.00773 0.00004 0.01791
Ti4 -0.00020 -0.00154 0.00099
Ti5 0.00013 0.00170 0.00170
Ti6 -0.00293 0.00100 0.00184
Ti7 0.00518 0.00076 0.00409
Ti8 0.00073 -0.00152 -0.00117
Ge1 -0.00056 -0.00111 0.00011
Ge2 0.00021 -0.00008 0.00090
Ge3 0.06364 -0.00020 -0.01816
Ge4 0.00048 0.00046 0.00157
Ge5 -0.00243 -0.00076 -0.01352
Ge6 0.00052 0.00031 0.00076
Ge7 0.00000 -0.00055 0.00090
Ge8 0.00004 0.00059 -0.00005
Ge9 0.00042 -0.00115 -0.00037
Ge10 -0.00038 -0.00047 -0.00160
Ge11 -0.02906 -0.00022 -0.01275
Ge12 -0.00058 0.00047 0.00222
Ge13 -0.00074 -0.00075 0.00852
Ge14 -0.00015 0.00063 -0.00120
Ge15 -0.00005 -0.00068 0.00079
Ge16 -0.00031 0.00057 -0.00016
Ba1 -0.00134 -0.00024 -0.00868
Ba2 -0.02382 -0.00010 0.01406

Ge4 moved by 0.00000 0.00151 0.01492; energy -100793.580630
Ti1 0.00897 0.00190 0.00749
Ti2 0.00076 0.00100 0.00032
Ti3 0.00016 0.00006 -0.00112
Ti4 -0.00011 -0.00156 -0.00185
Ti5 -0.01588 0.00217 0.02868
Ti6 -0.00054 0.00098 0.00076
Ti7 -0.00008 0.00079 0.00158
Ti8 0.00034 -0.00147 -0.00054
Ge1 0.01694 0.00578 0.05114
Ge2 0.00001 -0.00004 -0.00001
Ge3 -0.00192 -0.00017 0.00233
Ge4 0.01274 -0.00929 -0.11798
Ge5 0.00002 -0.00076 -0.00037
Ge6 -0.00002 0.00029 0.00023
Ge7 0.00103 -0.00067 0.00164
Ge8 -0.00005 0.00083 0.00137
Ge9 -0.00481 -0.00095 0.00180
Ge10 -0.00008 -0.00045 0.00010
Ge11 0.00259 -0.00021 0.00030
Ge12 -0.00652 0.00064 0.00250
Ge13 -0.00019 -0.00078 -0.00032
Ge14 -0.00013 0.00062 -0.00012
Ge15 -0.00015 -0.00080 0.00264
Ge16 -0.00190 0.00060 -0.00100
Ba1 -0.01498 0.00101 0.01020
Ba2 0.00383 0.00050 0.01022

Ge4 moved by 0.00000 -0.00151 -0.01492; energy -100793.580513
Ti1 -0.00885 0.00181 -0.00785
Ti2 0.00086 0.00098 -0.00016
Ti3 -0.00012 0.00008 -0.00299
Ti4 0.00023 -0.00147 0.00190
Ti5 0.01659 0.00124 -0.02889
Ti6 -0.00107 0.00098 -0.00061
Ti7 0.00006 0.00076 -0.00143
Ti8 -0.00048 -0.00152 0.00059
Ge1 -0.01821 -0.00878 -0.05272
Ge2 -0.00001 -0.00004 0.00057
Ge3 0.00087 -0.00028 -0.00316
Ge4 -0.01287 0.01081 0.12143
Ge5 0.00029 -0.00077 -0.00070
Ge6 0.00003 0.00028 0.00009
Ge7 -0.00101 -0.00041 -0.00005
Ge8 0.00059 0.00031 -0.00173
Ge9 0.00511 -0.00134 -0.00105
Ge10 0.00008 -0.00043 0.00012
Ge11 -0.00150 -0.00024 -0.00118
Ge12 0.00677 0.00030 -0.00212
Ge13 -0.00013 -0.00075 -0.00075
Ge14 0.00013 0.00059 -0.00072
Ge15 0.00012 -0.00063 -0.00136
Ge16 0.00135 0.00054 0.00068
Ba1 0.01477 -0.00142 -0.01090
Ba2 -0.00359 -0.00059 -0.00704

Ge4 moved by 0.01500 0.00000 0.00000; energy -100793.580943
Ti1 -0.00557 0.00185 -0.00512
Ti2 0.00060 0.00098 0.00022
Ti3 -0.00017 0.00008 -0.00256
Ti4 -0.00014 -0.00150 0.00051
Ti5 0.00505 0.00171 -0.00831
Ti6 -0.00059 0.00099 0.00062
Ti7 0.00025 0.00076 -0.00018
Ti8 0.00013 -0.00149 0.00135
Ge1 0.00789 -0.00115 0.01431
Ge2 -0.00004 -0.00003 -0.00031
Ge3 -0.00129 -0.00022 -0.00191
Ge4 -0.08756 0.00043 0.01290
Ge5 0.00023 -0.00077 -0.00054
Ge6 0.00022 0.00028 -0.00015
Ge7 0.00063 -0.00051 0.00077
Ge8 0.00167 0.00056 -0.00060
Ge9 0.00619 -0.00113 -0.01146
Ge10 0.00012 -0.00044 -0.00051
Ge11 0.00140 -0.00022 -0.00234
Ge12 0.04822 0.00044 0.00678
Ge13 0.00012 -0.00076 -0.00020
Ge14 -0.00013 0.00059 -0.00053
Ge15 -0.00152 -0.00071 -0.00063
Ge16 0.00127 0.00056 0.00034
Ba1 0.02238 -0.00018 -0.01142
Ba2 0.00067 -0.00005 0.00896

Ge4 moved by -0.01500 0.00000 0.00000; energy -100793.580720
Ti1 0.00553 0.00185 0.00509
Ti2 0.00099 0.00100 -0.00007
Ti3 0.00021 0.00006 -0.00155
Ti4 0.00025 -0.00153 -0.00050
Ti5 -0.00505 0.00170 0.00934
Ti6 -0.00100 0.00097 -0.00047
Ti7 -0.00025 0.00079 0.00034
Ti8 -0.00024 -0.00150 -0.00134
Ge1 -0.00781 -0.00112 -0.01349
Ge2 0.00004 -0.00005 0.00088
Ge3 0.00025 -0.00022 0.00105
Ge4 0.08326 0.00049 -0.01286
Ge5 0.00009 -0.00076 -0.00050
Ge6 -0.00022 0.00029 0.00046
Ge7 -0.00060 -0.00057 0.00083
Ge8 -0.00109 0.00059 0.00029
Ge9 -0.00574 -0.00114 0.01190
Ge10 -0.00011 -0.00044 0.00073
Ge11 -0.00034 -0.00022 0.00149
Ge12 -0.04392 0.00048 -0.00659
Ge13 -0.00044 -0.00077 -0.00086
Ge14 0.00013 0.00062 -0.00028
Ge15 0.00149 -0.00071 0.00193
Ge16 -0.00183 0.00058 -0.00065
Ba1 -0.02282 -0.00028 0.01114
Ba2 -0.00074 -0.00009 -0.00629

Ge5 moved by 0.00000 0.00151 0.01492; energy -100793.580407
Ti1 0.00016 0.00183 -0.00044
Ti2 0.00155 0.00156 0.06447
Ti3 -0.00948 0.00500 0.00528
Ti4 0.00051 -0.00145 0.00043
Ti5 0.00000 0.00169 -0.00009
Ti6 -0.00121 0.00133 0.00176
Ti7 0.00074 0.00544 0.00328
Ti8 -0.00032 -0.00149 -0.00003
Ge1 -0.00042 -0.00113 0.00066
Ge2 -0.00116 -0.00015 0.00048
Ge3 0.01183 0.00543 0.05451
Ge4 -0.00031 0.00045 0.00032
Ge5 -0.00648 -0.01774 -0.13657
Ge6 -0.00038 0.00032 0.00097
Ge7 0.00008 -0.00052 0.00053
Ge8 0.00030 0.00053 0.00008
Ge9 0.00006 -0.00111 0.00036
Ge10 0.00132 -0.00054 -0.00007
Ge11 0.00940 -0.00001 0.00012
Ge12 -0.00004 0.00046 0.00036
Ge13 -0.00299 -0.00009 -0.00348
Ge14 0.00064 0.00059 0.00087
Ge15 -0.00016 -0.00069 0.00061
Ge16 -0.00028 0.00055 0.00020
Ba1 -0.00057 -0.00038 -0.00079
Ba2 -0.00275 0.00015 0.00617

Ge5 moved by 0.00000 -0.00151 -0.01492; energy -100793.580490
Ti1 -0.00015 0.00187 0.00016
Ti2 0.00011 0.00039 -0.06076
Ti3 0.00940 -0.00468 -0.00959
Ti4 -0.00039 -0.00156 -0.00038
Ti5 0.00001 0.00172 0.00113
Ti6 -0.00037 0.00065 -0.00161
Ti7 -0.00092 -0.00375 -0.00328
Ti8 0.00020 -0.00150 0.00007
Ge1 0.00013 -0.00115 -0.00001
Ge2 0.00110 0.00007 0.00004
Ge3 -0.01371 -0.00660 -0.05742
Ge4 -0.00026 0.00047 -0.00002
Ge5 0.00776 0.01666 0.13464
Ge6 0.00034 0.00025 -0.00063
Ge7 -0.00008 -0.00056 0.00105
Ge8 0.00028 0.00062 -0.00037
Ge9 0.00023 -0.00117 0.00028
Ge10 -0.00126 -0.00034 0.00023
Ge11 -0.00840 -0.00044 -0.00102
Ge12 0.00061 0.00046 -0.00006
Ge13 0.00262 -0.00146 0.00243
Ge14 -0.00060 0.00062 -0.00167
Ge15 0.00015 -0.00074 0.00071
Ge16 -0.00029 0.00060 -0.00049
Ba1 0.00058 -0.00007 0.00022
Ba2 0.00295 -0.00030 -0.00365

Ge5 moved by 0.01500 0.00000 0.00000; energy -100793.580495
Ti1 -0.00004 0.00184 -0.00004
Ti2 -0.00336 0.00101 -0.00138
Ti3 0.04933 0.00007 -0.01843
Ti4 -0.00007 -0.00151 -0.00038
Ti5 -0.00001 0.00169 0.00001
Ti6 0.00703 0.00097 -0.00295
Ti7 0.05074 0.00078 0.00701
Ti8 0.00059 -0.00150 -0.00021
Ge1 -0.00002 -0.00114 0.00032
Ge2 -0.00047 -0.00003 0.00097
Ge3 0.00215 -0.00023 0.01514
Ge4 -0.00022 0.00046 0.00002
Ge5 -0.12429 -0.00078 -0.00818
Ge6 -0.00021 0.00027 0.00024
Ge7 -0.00027 -0.00053 0.00054
Ge8 0.00044 0.00057 0.00003
Ge9 -0.00011 -0.00114 0.00044
Ge10 -0.00075 -0.00044 0.00132
Ge11 0.00090 -0.00023 0.00474
Ge12 0.00057 0.00047 0.00019
Ge13 0.01610 -0.00075 0.00228
Ge14 -0.00003 0.00061 0.00085
Ge15 0.00004 -0.00072 0.00077
Ge16 -0.00036 0.00058 -0.00022
Ba1 0.00079 -0.00023 -0.00062
Ba2 0.00156 -0.00007 -0.00247

Ge5 moved by -0.01500 0.00000 0.00000; energy -100793.580596
Ti1 0.00004 0.00187 -0.00024
Ti2 0.00508 0.00097 0.00116
Ti3 -0.05080 0.00006 0.01493
Ti4 0.00018 -0.00152 0.00040
Ti5 0.00001 0.00172 0.00103
Ti6 -0.00863 0.00099 0.00316
Ti7 -0.04899 0.00078 -0.00627
Ti8 -0.00069 -0.00149 0.00026
Ge1 -0.00028 -0.00114 0.00033
Ge2 0.00051 -0.00005 -0.00038
Ge3 -0.00275 -0.00021 -0.01582
Ge4 -0.00037 0.00046 0.00029
Ge5 0.12400 -0.00075 0.00612
Ge6 0.00020 0.00029 0.00006
Ge7 0.00026 -0.00055 0.00105
Ge8 0.00013 0.00058 -0.00032
Ge9 0.00041 -0.00114 0.00021
Ge10 0.00070 -0.00044 -0.00106
Ge11 -0.00008 -0.00022 -0.00560
Ge12 0.00002 0.00045 0.00013
Ge13 -0.01642 -0.00078 -0.00337
Ge14 0.00003 0.00060 -0.00170
Ge15 -0.00003 -0.00071 0.00055
Ge16 -0.00021 0.00057 -0.00009
Ba1 -0.00078 -0.00023 -0.00001
Ba2 -0.00152 -0.00007 0.00515

Ge6 moved by 0.00555 0.00141 0.01386; energy -100793.580532
Ti1 0.00021 0.00186 -0.00265
Ti2 0.00040 0.00149 0.00490
Ti3 0.00075 0.00007 -0.00425
Ti4 0.02318 0.00327 0.00729
Ti5 0.00005 0.00178 0.00030
Ti6 0.00630 0.00149 0.01027
Ti7 0.00070 0.00073 0.00294
Ti8 0.01532 0.00314 -0.00151
Ge1 -0.00069 -0.00113 0.00082
Ge2 -0.00286 0.00504 0.05791
Ge3 -0.00126 -0.00024 -0.00013
Ge4 -0.00050 0.00047 0.00021
Ge5 0.00016 -0.00073 0.00008
Ge6 -0.05052 -0.01587 -0.09816
Ge7 -0.00077 0.00003 0.01472
Ge8 0.00618 0.00057 0.01048
Ge9 0.00071 -0.00114 0.00088
Ge10 -0.00098 -0.00044 -0.00275
Ge11 0.00089 -0.00024 -0.00021
Ge12 0.00067 0.00047 0.00024
Ge13 -0.00030 -0.00073 0.00034
Ge14 0.00659 0.00078 -0.00680
Ge15 0.00109 -0.00091 -0.00007
Ge16 -0.00521 0.00057 0.00434
Ba1 -0.00002 -0.00022 -0.00037
Ba2 -0.00003 -0.00010 0.00117

Ge6 moved by -0.00555 -0.00141 -0.01386; energy -100793.580736
Ti1 -0.00021 0.00185 0.00237
Ti2 0.00132 0.00049 -0.00492
Ti3 -0.00072 0.00005 -0.00005
Ti4 -0.02242 -0.00600 -0.00743
Ti5 -0.00004 0.00163 0.00074
Ti6 -0.00848 0.00046 -0.01098
Ti7 -0.00071 0.00083 -0.00277
Ti8 -0.01502 -0.00614 0.00156
Ge1 0.00041 -0.00115 -0.00015
Ge2 0.00320 -0.00568 -0.05881
Ge3 0.00023 -0.00021 -0.00074
Ge4 -0.00010 0.00045 0.00010
Ge5 0.00014 -0.00080 -0.00114
Ge6 0.04957 0.01673 0.10089
Ge7 0.00068 -0.00109 -0.01287
Ge8 -0.00545 0.00057 -0.01055
Ge9 -0.00042 -0.00114 -0.00023
Ge10 0.00096 -0.00045 0.00299
Ge11 0.00015 -0.00021 -0.00066
Ge12 -0.00006 0.00045 0.00009
Ge13 0.00001 -0.00081 -0.00142
Ge14 -0.00658 0.00042 0.00588
Ge15 -0.00107 -0.00052 0.00133
Ge16 0.00458 0.00057 -0.00459
Ba1 0.00002 -0.00024 -0.00026
Ba2 0.00004 -0.00004 0.00162

Ge7 moved by 0.00555 0.00141 0.01386; energy -100793.580795
Ti1 0.00421 0.00411 0.03911
Ti2 -0.00029 0.00108 0.00123
Ti3 0.00023 0.00009 -0.00307
Ti4 -0.00619 -0.00085 0.01251
Ti5 0.00086 0.00119 0.00200
Ti6 0.00008 0.00107 0.00215
Ti7 0.00047 0.00078 0.00069
Ti8 0.01062 -0.00085 0.01563
Ge1 0.00615 -0.00089 0.00715
Ge2 0.00010 -0.00008 0.00070
Ge3 -0.00061 -0.00028 -0.00014
Ge4 -0.00011 0.00035 0.00132
Ge5 -0.00018 -0.00076 -0.00074
Ge6 -0.00072 0.00085 0.01387
Ge7 -0.05350 -0.01288 -0.09151
Ge8 0.01550 0.00428 -0.00453
Ge9 -0.00544 -0.00089 0.00370
Ge10 0.00023 -0.00037 0.00146
Ge11 0.00061 -0.00027 -0.00019
Ge12 0.00056 0.00036 0.00055
Ge13 -0.00002 -0.00075 -0.00080
Ge14 0.00090 0.00038 -0.00057
Ge15 0.01172 0.00053 0.00473
Ge16 0.01466 0.00409 -0.00578
Ba1 0.00027 -0.00022 -0.00058
Ba2 -0.00009 -0.00005 0.00110

Ge7 moved by -0.00555 -0.00141 -0.01386; energy -100793.580558
Ti1 -0.00434 -0.00015 -0.03748
Ti2 0.00191 0.00090 -0.00108
Ti3 -0.00020 0.00004 -0.00107
Ti4 0.00676 -0.00217 -0.01256
Ti5 -0.00081 0.00223 -0.00061
Ti6 -0.00166 0.00089 -0.00197
Ti7 -0.00048 0.00077 -0.00056
Ti8 -0.01207 -0.00214 -0.01697
Ge1 -0.00630 -0.00138 -0.00641
Ge2 -0.00009 -0.00001 -0.00021
Ge3 -0.00042 -0.00017 -0.00073
Ge4 -0.00051 0.00057 -0.00100
Ge5 0.00050 -0.00078 -0.00032
Ge6 0.00073 -0.00030 -0.01372
Ge7 0.05434 0.01161 0.09288
Ge8 -0.01509 -0.00298 0.00385
Ge9 0.00567 -0.00138 -0.00311
Ge10 -0.00025 -0.00051 -0.00119
Ge11 0.00042 -0.00017 -0.00068
Ge12 0.00005 0.00055 -0.00026
Ge13 -0.00030 -0.00079 -0.00026
Ge14 -0.00095 0.00083 -0.00030
Ge15 -0.01177 -0.00194 -0.00377
Ge16 -0.01493 -0.00319 0.00583
Ba1 -0.00027 -0.00023 -0.00003
Ba2 0.00009 -0.00009 0.00174

Ge8 moved by 0.00000 0.00151 0.01492; energy -100793.580636
Ti1 -0.01285 0.00249 0.02064
Ti2 0.00086 0.00113 -0.00284
Ti3 0.00011 0.00002 -0.00140
Ti4 0.00029 0.00036 0.03472
Ti5 0.01790 0.00240 0.02669
Ti6 -0.00094 0.00108 0.00113
Ti7 -0.00020 0.00072 0.00039
Ti8 -0.00148 -0.00210 -0.00070
Ge1 0.00007 -0.00096 0.01107
Ge2 0.00163 -0.00010 0.00201
Ge3 -0.00061 -0.00018 -0.00056
Ge4 -0.00072 0.00067 0.00173
Ge5 0.00033 -0.00080 -0.00031
Ge6 0.00807 0.00027 0.00817
Ge7 0.00246 0.00337 -0.00460
Ge8 -0.00469 -0.01151 -0.10523
Ge9 0.00092 -0.00150 0.00046
Ge10 -0.00132 -0.00049 0.00163
Ge11 0.00049 -0.00019 -0.00056
Ge12 -0.00020 0.00046 -0.00070
Ge13 -0.00009 -0.00076 -0.00019
Ge14 -0.00625 0.00067 0.00610
Ge15 -0.00346 0.00318 -0.00361
Ge16 -0.00006 0.00210 0.00534
Ba1 -0.00007 -0.00019 -0.00020
Ba2 -0.00015 -0.00010 0.00083

Ge8 moved by 0.00000 -0.00151 -0.01492; energy -100793.580723
Ti1 0.01177 0.00119 -0.01973
Ti2 0.00075 0.00086 0.00296
Ti3 -0.00009 0.00012 -0.00273
Ti4 -0.00017 -0.00365 -0.03676
Ti5 -0.01670 0.00098 -0.02436
Ti6 -0.00067 0.00088 -0.00102
Ti7 0.00021 0.00083 -0.00027
Ti8 0.00135 -0.00090 0.00069
Ge1 -0.00035 -0.00130 -0.01036
Ge2 -0.00160 0.00003 -0.00145
Ge3 -0.00041 -0.00027 -0.00031
Ge4 0.00017 0.00026 -0.00137
Ge5 -0.00001 -0.00073 -0.00076
Ge6 -0.00819 0.00029 -0.00795
Ge7 -0.00188 -0.00440 0.00615
Ge8 0.00511 0.01289 0.10487
Ge9 -0.00063 -0.00078 0.00013
Ge10 0.00130 -0.00039 -0.00142
Ge11 0.00052 -0.00026 -0.00030
Ge12 0.00079 0.00047 0.00098
Ge13 -0.00022 -0.00078 -0.00086
Ge14 0.00637 0.00053 -0.00700
Ge15 0.00291 -0.00457 0.00493
Ge16 -0.00050 -0.00098 -0.00564
Ba1 0.00006 -0.00026 -0.00042
Ba2 0.00016 -0.00004 0.00201

Ge8 moved by 0.01500 0.00000 0.00000; energy -100793.580349
Ti1 0.00930 0.00186 -0.00902
Ti2 0.00154 0.00100 -0.00008
Ti3 -0.00002 0.00007 -0.00182
Ti4 0.00988 -0.00153 -0.00015
Ti5 0.01337 0.00169 0.01390
Ti6 -0.00046 0.00097 0.00040
Ti7 -0.00027 0.00078 0.00010
Ti8 0.00219 -0.00148 0.00132
Ge1 -0.00330 -0.00114 0.00014
Ge2 0.00028 -0.00003 0.00078
Ge3 -0.00026 -0.00022 -0.00079
Ge4 0.00107 0.00048 -0.00018
Ge5 0.00032 -0.00076 -0.00053
Ge6 0.00123 0.00027 0.00590
Ge7 0.03977 -0.00055 0.00098
Ge8 -0.15357 0.00059 -0.00576
Ge9 0.00244 -0.00114 0.00053
Ge10 0.00037 -0.00043 -0.00110
Ge11 0.00053 -0.00022 -0.00065
Ge12 0.00185 0.00044 0.00177
Ge13 -0.00024 -0.00078 -0.00053
Ge14 0.00046 0.00060 -0.00532
Ge15 0.03901 -0.00073 -0.00008
Ge16 0.03477 0.00058 -0.00044
Ba1 -0.00014 -0.00023 -0.00085
Ba2 -0.00007 -0.00008 0.00147

Ge8 moved by -0.01500 0.00000 0.00000; energy -100793.580294
Ti1 -0.00981 0.00184 0.00952
Ti2 0.00007 0.00098 0.00026
Ti3 0.00005 0.00006 -0.00231
Ti4 -0.00975 -0.00150 0.00070
Ti5 -0.01272 0.00171 -0.01197
Ti6 -0.00113 0.00099 -0.00030
Ti7 0.00028 0.00078 0.00004
Ti8 -0.00229 -0.00151 -0.00121
Ge1 0.00302 -0.00114 0.00038
Ge2 -0.00028 -0.00004 -0.00024
Ge3 -0.00075 -0.00023 -0.00008
Ge4 -0.00170 0.00044 0.00047
Ge5 0.00000 -0.00077 -0.00055
Ge6 -0.00126 0.00029 -0.00569
Ge7 -0.04153 -0.00053 0.00044
Ge8 0.15403 0.00056 0.00409
Ge9 -0.00216 -0.00114 0.00014
Ge10 -0.00036 -0.00045 0.00130
Ge11 0.00048 -0.00023 -0.00022
Ge12 -0.00126 0.00048 -0.00150
Ge13 -0.00009 -0.00075 -0.00053
Ge14 -0.00045 0.00060 0.00443
Ge15 -0.03726 -0.00070 0.00124
Ge16 -0.03533 0.00057 0.00001
Ba1 0.00014 -0.00023 0.00024
Ba2 0.00007 -0.00006 0.00137

Ge10 moved by 0.00555 0.00141 0.01386; energy -100793.580332
Ti1 -0.00008 0.00187 -0.00191
Ti2 0.02570 0.00608 0.00723
Ti3 0.00228 0.00048 0.00222
Ti4 -0.00183 -0.00162 0.00649
Ti5 0.00000 0.00173 -0.00164
Ti6 0.01309 0.00624 -0.00200
Ti7 0.00061 0.00119 0.06745
Ti8 0.00292 -0.00159 0.00765
Ge1 -0.00045 -0.00117 0.00072
Ge2 0.00932 0.00010 -0.00762
Ge3 0.00118 -0.00021 -0.00004
Ge4 -0.00082 0.00046 0.00012
Ge5 0.00098 -0.00084 -0.00017
Ge6 -0.00098 0.00031 -0.00273
Ge7 0.00023 -0.00049 0.00212
Ge8 -0.00068 0.00055 0.00078
Ge9 0.00048 -0.00116 0.00070
Ge10 -0.04870 -0.01601 -0.13365
Ge11 -0.00093 -0.00021 -0.00011
Ge12 0.00090 0.00046 0.00018
Ge13 -0.00149 -0.00084 -0.00110
Ge14 -0.00267 0.00516 0.05130
Ge15 0.00002 -0.00075 0.00071
Ge16 0.00094 0.00055 0.00176
Ba1 -0.00001 -0.00020 -0.00019
Ba2 0.00002 -0.00007 0.00173

Ge10 moved by -0.00555 -0.00141 -0.01386; energy -100793.580453
Ti1 0.00006 0.00184 0.00167
Ti2 -0.02454 -0.00436 -0.00688
Ti3 -0.00234 -0.00036 -0.00634
Ti4 0.00197 -0.00142 -0.00632
Ti5 0.00001 0.00168 0.00269
Ti6 -0.01492 -0.00420 0.00216
Ti7 -0.00044 0.00039 -0.07090
Ti8 -0.00264 -0.00141 -0.00697
Ge1 0.00016 -0.00111 -0.00008
Ge2 -0.00935 -0.00018 0.00812
Ge3 -0.00231 -0.00023 -0.00083
Ge4 0.00024 0.00046 0.00019
Ge5 -0.00067 -0.00069 -0.00085
Ge6 0.00097 0.00026 0.00300
Ge7 -0.00025 -0.00058 -0.00054
Ge8 0.00127 0.00059 -0.00107
Ge9 -0.00018 -0.00112 -0.00007
Ge10 0.04913 0.01478 0.13501
Ge11 0.00203 -0.00024 -0.00073
Ge12 -0.00033 0.00046 0.00014
Ge13 0.00124 -0.00068 0.00014
Ge14 0.00249 -0.00345 -0.05079
Ge15 0.00000 -0.00067 0.00066
Ge16 -0.00154 0.00059 -0.00204
Ba1 0.00000 -0.00025 -0.00043
Ba2 -0.00002 -0.00008 0.00105

Ge14 moved by 0.00555 0.00141 0.01386; energy -100793.580583
Ti1 -0.00001 0.00194 -0.00032
Ti2 0.01267 0.00165 0.01299
Ti3 0.00068 -0.00004 0.00294
Ti4 0.01400 0.00250 0.00001
Ti5 0.00008 0.00176 -0.00253
Ti6 -0.00366 0.00163 0.00603
Ti7 0.00042 0.00066 -0.00385
Ti8 0.02252 0.00265 0.00996
Ge1 0.00007 -0.00114 0.00070
Ge2 -0.00080 0.00001 -0.00244
Ge3 0.00027 -0.00018 -0.00092
Ge4 -0.00046 0.00046 0.00040
Ge5 0.00135 -0.00077 0.00087
Ge6 0.00661 0.00046 -0.00625
Ge7 0.00093 -0.00079 0.00063
Ge8 -0.00409 0.00065 0.00361
Ge9 0.00010 -0.00115 0.00058
Ge10 -0.00242 0.00362 0.05046
Ge11 -0.00016 -0.00018 -0.00072
Ge12 0.00036 0.00047 0.00049
Ge13 -0.00136 -0.00077 0.00042
Ge14 -0.05105 -0.01345 -0.09705
Ge15 -0.00037 -0.00023 0.01419
Ge16 0.00446 0.00065 0.00839
Ba1 0.00003 -0.00025 -0.00046
Ba2 -0.00014 -0.00012 0.00188

Ge14 moved by -0.00555 -0.00141 -0.01386; energy -100793.580714
Ti1 0.00003 0.00177 0.00002
Ti2 -0.01180 0.00032 -0.01389
Ti3 -0.00068 0.00018 -0.00703
Ti4 -0.01354 -0.00551 0.00005
Ti5 -0.00007 0.00166 0.00356
Ti6 0.00220 0.00033 -0.00611
Ti7 -0.00043 0.00089 0.00387
Ti8 -0.02194 -0.00534 -0.00999
Ge1 -0.00035 -0.00114 -0.00004
Ge2 0.00077 -0.00009 0.00304
Ge3 -0.00130 -0.00027 0.00002
Ge4 -0.00012 0.00046 -0.00006
Ge5 -0.00098 -0.00076 -0.00194
Ge6 -0.00656 0.00010 0.00643
Ge7 -0.00092 -0.00029 0.00090
Ge8 0.00458 0.00049 -0.00386
Ge9 0.00019 -0.00113 0.00009
Ge10 0.00273 -0.00495 -0.05163
Ge11 0.00119 -0.00027 -0.00017
Ge12 0.00022 0.00045 -0.00016
Ge13 0.00102 -0.00076 -0.00147
Ge14 0.05029 0.01481 0.09871
Ge15 0.00029 -0.00119 -0.01261
Ge16 -0.00488 0.00049 -0.00847
Ba1 -0.00003 -0.00021 -0.00017
Ba2 0.00014 -0.00002 0.00092

Ge15 moved by 0.00555 0.00141 0.01386; energy -100793.580825
Ti1 0.00122 0.00125 0.00024
Ti2 0.00068 0.00104 0.00169
Ti3 0.00023 0.00015 -0.00117
Ti4 0.01286 -0.00088 0.01922
Ti5 0.00470 0.00463 0.03636
Ti6 -0.00109 0.00105 0.00092
Ti7 0.00012 0.00080 -0.00055
Ti8 -0.00708 -0.00088 0.01366
Ge1 -0.00517 -0.00096 0.00455
Ge2 0.00042 0.00007 0.00162
Ge3 -0.00060 -0.00028 -0.00044
Ge4 -0.00204 0.00039 0.00195
Ge5 0.00028 -0.00078 -0.00064
Ge6 0.00106 0.00007 -0.00053
Ge7 0.01173 0.00069 0.00488
Ge8 0.01392 0.00411 -0.00515
Ge9 0.00628 -0.00099 0.00767
Ge10 0.00001 -0.00046 0.00011
Ge11 0.00064 -0.00029 -0.00026
Ge12 0.00093 0.00041 0.00205
Ge13 -0.00025 -0.00076 -0.00052
Ge14 -0.00032 0.00110 0.01295
Ge15 -0.05301 -0.01352 -0.09516
Ge16 0.01440 0.00431 -0.00313
Ba1 0.00004 -0.00020 -0.00094
Ba2 0.00009 -0.00005 0.00062

Ge15 moved by -0.00555 -0.00141 -0.01386; energy -100793.580492
Ti1 -0.00116 0.00245 -0.00024
Ti2 0.00096 0.00094 -0.00154
Ti3 -0.00021 -0.00001 -0.00298
Ti4 -0.01428 -0.00214 -0.02075
Ti5 -0.00482 -0.00092 -0.03352
Ti6 -0.00050 0.00092 -0.00079
Ti7 -0.00012 0.00075 0.00068
Ti8 0.00750 -0.00210 -0.01375
Ge1 0.00473 -0.00130 -0.00396
Ge2 -0.00044 -0.00014 -0.00097
Ge3 -0.00042 -0.00017 -0.00042
Ge4 0.00144 0.00053 -0.00166
Ge5 0.00006 -0.00076 -0.00043
Ge6 -0.00110 0.00050 0.00086
Ge7 -0.01176 -0.00176 -0.00361
Ge8 -0.01309 -0.00318 0.00517
Ge9 -0.00581 -0.00128 -0.00693
Ge10 0.00000 -0.00042 0.00006
Ge11 0.00038 -0.00016 -0.00060
Ge12 -0.00032 0.00051 -0.00175
Ge13 -0.00008 -0.00077 -0.00054
Ge14 0.00034 0.00009 -0.01385
Ge15 0.05392 0.01182 0.09658
Ge16 -0.01505 -0.00300 0.00245
Ba1 -0.00005 -0.00026 0.00031
Ba2 -0.00008 -0.00009 0.00219

Ba1 moved by 0.00555 0.00141 0.01386; energy -100793.581141
Ti1 -0.00070 0.00179 0.00017
Ti2 0.00069 0.00091 -0.00010
Ti3 -0.00015 0.00018 -0.00067
Ti4 0.00022 -0.00152 0.00019
Ti5 0.00099 0.00194 0.00691
Ti6 -0.00062 0.00090 -0.00022
Ti7 -0.00041 0.00078 -0.00308
Ti8 -0.00025 -0.00150 0.00034
Ge1 -0.00453 -0.00098 0.00398
Ge2 0.00002 -0.00003 0.00028
Ge3 0.00793 0.00012 0.00988
Ge4 -0.00237 0.00158 0.00442
Ge5 0.00019 -0.00090 -0.00124
Ge6 -0.00002 0.00029 0.00010
Ge7 0.00026 -0.00052 0.00053
Ge8 -0.00025 0.00058 -0.00008
Ge9 0.00680 -0.00099 0.00665
Ge10 0.00000 -0.00042 0.00023
Ge11 -0.00686 0.00012 0.00667
Ge12 0.01876 0.00154 0.01532
Ge13 0.00041 -0.00091 -0.00079
Ge14 0.00003 0.00059 -0.00056
Ge15 0.00004 -0.00072 0.00004
Ge16 0.00015 0.00057 -0.00003
Ba1 -0.02796 -0.00308 -0.05292
Ba2 0.00767 -0.00028 0.00396

Ba1 moved by -0.00555 -0.00141 -0.01386; energy -100793.580919
Ti1 0.00068 0.00191 -0.00054
Ti2 0.00091 0.00107 0.00025
Ti3 0.00018 -0.00004 -0.00344
Ti4 -0.00010 -0.00150 -0.00016
Ti5 -0.00103 0.00146 -0.00604
Ti6 -0.00097 0.00106 0.00037
Ti7 0.00041 0.00078 0.00323
Ti8 0.00014 -0.00149 -0.00031
Ge1 0.00429 -0.00131 -0.00336
Ge2 -0.00002 -0.00004 0.00029
Ge3 -0.00861 -0.00053 -0.01024
Ge4 0.00173 -0.00068 -0.00411
Ge5 0.00017 -0.00064 0.00013
Ge6 0.00002 0.00027 0.00021
Ge7 -0.00027 -0.00056 0.00107
Ge8 0.00086 0.00056 -0.00024
Ge9 -0.00681 -0.00129 -0.00637
Ge10 0.00000 -0.00046 0.00000
Ge11 0.00764 -0.00054 -0.00739
Ge12 -0.01882 -0.00070 -0.01536
Ge13 -0.00074 -0.00063 -0.00029
Ge14 -0.00003 0.00062 -0.00027
Ge15 -0.00005 -0.00071 0.00127
Ge16 -0.00075 0.00057 -0.00029
Ba1 0.02871 0.00270 0.05277
Ba2 -0.00753 0.00013 -0.00121

Ba2 moved by 0.00555 0.00141 0.01386; energy -100793.581111
Ti1 -0.00010 0.00186 -0.00171
Ti2 -0.00037 0.00115 -0.00003
Ti3 0.00180 0.00029 0.00354
Ti4 0.00021 -0.00151 0.00002
Ti5 -0.00018 0.00187 0.00243
Ti6 0.00052 0.00114 -0.00020
Ti7 0.00099 0.00098 -0.00054
Ti8 -0.00002 -0.00148 -0.00026
Ge1 -0.00070 -0.00135 -0.00013
Ge2 -0.00005 -0.00003 0.00106
Ge3 -0.00356 0.00097 0.00618
Ge4 0.00685 0.00093 0.00932
Ge5 -0.00283 -0.00057 0.00301
Ge6 -0.00003 0.00025 -0.00007
Ge7 -0.00009 -0.00051 0.00047
Ge8 0.00030 0.00053 -0.00075
Ge9 0.00143 -0.00136 -0.00008
Ge10 0.00003 -0.00040 0.00046
Ge11 0.02176 0.00099 0.01794
Ge12 -0.00637 0.00094 0.00671
Ge13 0.00404 -0.00057 0.00528
Ge14 -0.00014 0.00054 0.00006
Ge15 0.00008 -0.00073 -0.00012
Ge16 -0.00035 0.00053 -0.00064
Ba1 0.00753 -0.00042 0.00227
Ba2 -0.03071 -0.00400 -0.05422

Ba2 moved by -0.00555 -0.00141 -0.01386; energy -100793.580901
Ti1 0.00010 0.00185 0.00149
Ti2 0.00196 0.00084 0.00018
Ti3 -0.00169 -0.00015 -0.00749
Ti4 -0.00010 -0.00152 0.00004
Ti5 0.00020 0.00154 -0.00143
Ti6 -0.00209 0.00083 0.00035
Ti7 -0.00093 0.00059 0.00090
Ti8 -0.00008 -0.00151 0.00033
Ge1 0.00039 -0.00093 0.00081
Ge2 0.00005 -0.00005 -0.00050
Ge3 0.00251 -0.00139 -0.00707
Ge4 -0.00777 -0.00006 -0.00948
Ge5 0.00307 -0.00095 -0.00400
Ge6 0.00003 0.00031 0.00038
Ge7 0.00009 -0.00056 0.00111
Ge8 0.00027 0.00062 0.00045
Ge9 -0.00115 -0.00092 0.00074
Ge10 -0.00002 -0.00048 -0.00022
Ge11 -0.01995 -0.00134 -0.01840
Ge12 0.00721 -0.00005 -0.00655
Ge13 -0.00415 -0.00096 -0.00598
Ge14 0.00014 0.00067 -0.00090
Ge15 -0.00009 -0.00070 0.00145
Ge16 -0.00021 0.00062 0.00033
Ba1 -0.00767 -0.00003 -0.00290
Ba2 0.02992 0.00376 0.05635
```

The force constants are Φ(iα, jβ) = −ΔF(jβ)/Δu(iα), with the forces at rest taken off. In the first cell the force on Ti1 changes by -0.11862 eV/Å along its shift, so its spring that way is 0.11862/0.015 = 7.908 eV/Å² from this one sense. The two senses are averaged, and symmetry supplies the other atoms.

An exact Φ is symmetric, and each row sums to zero over the atoms, since moving the whole crystal costs nothing. The raw one is asymmetric by 0.0058 eV/Å² in root mean square and 0.063 at most, and its sums miss zero by up to 0.0059. Both faults were taken out. That repair, weighted by the masses and applied to a mode's eigenvector, measures the mode's noise, which is taken as no less than the root-mean-square asymmetry divided by the mode's mean mass, weighted by the squared displacements. For the lowest mode its size is 0.000194 eV/Å²/amu, which is worth 521.47 × √0.000194 = 7.3 cm⁻¹. A mode whose frequency is under its own noise can't be told from zero.

Each site's own block of Φ gives the springs that hold it when all other atoms stand still, and the frequencies at which it would rattle alone:

| Site | Atoms | Principal springs (eV/Å²) | Lone frequencies (cm⁻¹) |
| --- | --- | --- | --- |
| Ti1 | 1 | 5.84 8.00 8.07 | 182 213 214 |
| Ti2 | 2 | 8.09 8.14 9.84 | 214 215 236 |
| Ti3 | 1 | 7.94 9.57 13.57 | 212 233 278 |
| Ti4 | 2 | 8.53 8.75 9.89 | 220 223 237 |
| Ti5 | 1 | 9.43 10.63 12.43 | 232 246 266 |
| Ti7 | 1 | 7.26 7.51 7.52 | 203 207 207 |
| Ge1 | 2 | 5.72 8.29 9.77 | 146 176 191 |
| Ge2 | 1 | 8.34 11.22 12.75 | 177 205 218 |
| Ge3 | 2 | 3.92 5.72 8.98 | 121 146 183 |
| Ge4 | 2 | 5.41 6.64 8.30 | 142 158 176 |
| Ge5 | 2 | 8.06 9.31 11.36 | 174 187 206 |
| Ge6 | 1 | 7.18 9.01 11.58 | 164 184 208 |
| Ge7 | 1 | 6.65 8.70 9.71 | 158 181 191 |
| Ge8 | 2 | 7.01 8.06 10.29 | 162 174 196 |
| Ge10 | 1 | 8.81 9.69 10.94 | 182 190 202 |
| Ge14 | 1 | 7.06 9.12 10.05 | 163 185 194 |
| Ge15 | 1 | 6.92 9.01 9.63 | 161 184 190 |
| Ba1 | 1 | 2.06 3.81 5.10 | 64 87 101 |
| Ba2 | 1 | 2.76 3.99 5.46 | 74 89 104 |

### The modes

Dividing Φ by the square roots of the two masses gives the dynamical matrix, whose eigenvalues are the squared frequencies. Three are the crystal's rigid translations, which leaves 75 optical modes. The matrix was first split by the point group's representations, so that each mode has a label however close two frequencies lie. By symmetry the optical modes are 7A2, allowed in Raman spectra alone; 25A1 + 25B1 + 18B2, allowed in both Raman and infrared spectra.

For the highest mode the eigenvalue is 0.3678 eV/Å²/amu, and 521.47 × √0.3678 = 316.3 cm⁻¹. The number of atoms that take part is the inverse of the sum of the squares of their shares of the kinetic energy.

| Mode | cm⁻¹ | THz | Symmetry | Allowed in | Atoms taking part | Kinetic energy and motion |
| --- | --- | --- | --- | --- | --- | --- |
| 1 | 38.9 | 1.16 | B2 | Raman and infrared | 11.4 | Ge 59%, Ba 26%, Ti 16% |
| 2 | 41.6 | 1.25 | B1 | Raman and infrared | 14.6 | Ge 64%, Ba 20%, Ti 16% |
| 3 | 46.1 | 1.38 | B1 | Raman and infrared | 9.9 | Ge 63%, Ti 24% |
| 4 | 51.3 | 1.54 | B2 | Raman and infrared | 4.1 | Ba 48%, Ge 38% |
| 5 | 60.4 | 1.81 | B1 | Raman and infrared | 10.1 | Ge 78% |
| 6 | 70.2 | 2.10 | B1 | Raman and infrared | 9.7 | Ge 74%, Ti 24% |
| 7 | 73.7 | 2.21 | A1 | Raman and infrared | 4.6 | Ba 57%, Ge 33% |
| 8 | 75.1 | 2.25 | B2 | Raman and infrared | 7.8 | Ba 46%, Ge 40% |
| 9 | 79.2 | 2.37 | A1 | Raman and infrared | 3.6 | Ba 64%, Ge 27% |
| 10 | 85.3 | 2.56 | B2 | Raman and infrared | 3.6 | Ba 55%, Ge 33% |
| 11 | 86.4 | 2.59 | A1 | Raman and infrared | 12.7 | Ge 62%, Ba 28% |
| 12 | 87.8 | 2.63 | B1 | Raman and infrared | 7.2 | Ge 67%, Ba 28% |
| 13 | 96.1 | 2.88 | B1 | Raman and infrared | 6.6 | Ge 61%, Ba 30% |
| 14 | 97.8 | 2.93 | A1 | Raman and infrared | 7.3 | Ge 80% |
| 15 | 99.5 | 2.98 | B2 | Raman and infrared | 11.1 | Ge 86% |
| 16 | 101.3 | 3.04 | B1 | Raman and infrared | 9.4 | Ge 67%, Ti 22% |
| 17 | 114.0 | 3.42 | A2 | Raman | 3.6 | Ge 100% |
| 18 | 116.8 | 3.50 | B1 | Raman and infrared | 9.9 | Ge 89% |
| 19 | 118.8 | 3.56 | A2 | Raman | 2.9 | Ge 100% |
| 20 | 122.5 | 3.67 | A1 | Raman and infrared | 13.5 | Ge 82% |
| 21 | 130.7 | 3.92 | A1 | Raman and infrared | 5.9 | Ge 77%, Ti 20% |
| 22 | 132.8 | 3.98 | B1 | Raman and infrared | 8.7 | Ge 71%, Ti 19% |
| 23 | 137.1 | 4.11 | B1 | Raman and infrared | 10.1 | Ge 70%, Ba 19% |
| 24 | 137.9 | 4.13 | A1 | Raman and infrared | 10.4 | Ge 82%, Ti 16% |
| 25 | 144.0 | 4.32 | B2 | Raman and infrared | 8.3 | Ti 51%, Ge 49% |
| 26 | 144.9 | 4.34 | B1 | Raman and infrared | 6.7 | Ge 61%, Ba 34% |
| 27 | 147.5 | 4.42 | A1 | Raman and infrared | 9.2 | Ge 89% |
| 28 | 151.4 | 4.54 | A1 | Raman and infrared | 11.2 | Ge 87% |
| 29 | 166.2 | 4.98 | B2 | Raman and infrared | 6.8 | Ge 75%, Ti 25% |
| 30 | 166.4 | 4.99 | A1 | Raman and infrared | 7.6 | Ge 83%, Ti 17% |
| 31 | 170.6 | 5.11 | B2 | Raman and infrared | 6.5 | Ge 74%, Ti 26% |
| 32 | 173.4 | 5.20 | A1 | Raman and infrared | 4.7 | Ge 96% |
| 33 | 173.7 | 5.21 | B1 | Raman and infrared | 8.9 | Ge 66%, Ti 33% |
| 34 | 175.9 | 5.27 | A2 | Raman | 2.7 | Ge 86%; stretches Ge–Ge |
| 35 | 176.7 | 5.30 | B2 | Raman and infrared | 4.5 | Ge 69%, Ti 30%; stretches Ge–Ge |
| 36 | 182.2 | 5.46 | A1 | Raman and infrared | 6.3 | Ge 88%; stretches Ge–Ge |
| 37 | 184.5 | 5.53 | A1 | Raman and infrared | 4.4 | Ge 91% |
| 38 | 186.1 | 5.58 | B2 | Raman and infrared | 7.2 | Ge 72%, Ti 28%; stretches Ge–Ge |
| 39 | 187.6 | 5.62 | A1 | Raman and infrared | 13.3 | Ge 77%, Ti 22%; stretches Ge–Ge |
| 40 | 191.7 | 5.75 | B1 | Raman and infrared | 5.5 | Ge 96% |
| 41 | 200.7 | 6.02 | B1 | Raman and infrared | 7.1 | Ge 95%; stretches Ge–Ge |
| 42 | 203.9 | 6.11 | B1 | Raman and infrared | 12.0 | Ge 93% |
| 43 | 204.0 | 6.12 | A1 | Raman and infrared | 8.4 | Ge 91%; stretches Ge–Ge |
| 44 | 206.4 | 6.19 | B2 | Raman and infrared | 2.1 | Ti 97%; stretches Ti–Ge |
| 45 | 208.2 | 6.24 | A2 | Raman | 2.4 | Ti 95%; stretches Ti–Ge |
| 46 | 209.7 | 6.29 | B1 | Raman and infrared | 5.6 | Ge 94%; stretches Ge–Ge and Ti–Ge |
| 47 | 213.7 | 6.41 | A1 | Raman and infrared | 12.3 | Ge 80%, Ti 20% |
| 48 | 215.6 | 6.46 | A1 | Raman and infrared | 6.2 | Ge 88%; stretches Ge–Ge and Ti–Ge |
| 49 | 216.8 | 6.50 | B2 | Raman and infrared | 4.2 | Ge 84%, Ti 16%; stretches Ge–Ge |
| 50 | 220.4 | 6.61 | B1 | Raman and infrared | 3.9 | Ge 99%; stretches Ge–Ge |
| 51 | 222.7 | 6.68 | B2 | Raman and infrared | 6.7 | Ge 74%, Ti 26%; stretches Ge–Ge and Ti–Ge |
| 52 | 224.3 | 6.72 | A2 | Raman | 3.6 | Ge 99%; stretches Ge–Ge |
| 53 | 226.3 | 6.78 | A2 | Raman | 3.0 | Ge 98%; stretches Ge–Ge and Ti–Ge |
| 54 | 232.3 | 6.96 | B2 | Raman and infrared | 4.4 | Ge 97%; stretches Ge–Ge and Ti–Ge |
| 55 | 233.6 | 7.00 | A1 | Raman and infrared | 3.7 | Ti 83%, Ge 17%; stretches Ti–Ge |
| 56 | 235.2 | 7.05 | A2 | Raman | 2.9 | Ti 88%; stretches Ti–Ge |
| 57 | 236.8 | 7.10 | A1 | Raman and infrared | 2.2 | Ti 67%, Ge 33%; stretches Ti–Ge |
| 58 | 237.7 | 7.13 | B1 | Raman and infrared | 3.0 | Ti 72%, Ge 28%; stretches Ti–Ge |
| 59 | 239.2 | 7.17 | B1 | Raman and infrared | 3.5 | Ti 78%, Ge 21%; stretches Ti–Ge |
| 60 | 242.7 | 7.27 | B1 | Raman and infrared | 4.7 | Ti 76%, Ge 24%; stretches Ti–Ge |
| 61 | 246.0 | 7.37 | A1 | Raman and infrared | 4.9 | Ti 70%, Ge 30%; stretches Ti–Ge |
| 62 | 248.2 | 7.44 | A1 | Raman and infrared | 2.8 | Ti 92%; stretches Ti–Ge |
| 63 | 252.0 | 7.56 | A1 | Raman and infrared | 7.3 | Ti 58%, Ge 42%; stretches Ti–Ge |
| 64 | 258.3 | 7.74 | B2 | Raman and infrared | 2.3 | Ti 63%, Ge 37%; stretches Ti–Ge |
| 65 | 258.5 | 7.75 | A1 | Raman and infrared | 3.7 | Ti 54%, Ge 46%; stretches Ti–Ge |
| 66 | 258.5 | 7.75 | B1 | Raman and infrared | 5.4 | Ti 62%, Ge 38%; stretches Ti–Ge |
| 67 | 263.2 | 7.89 | B1 | Raman and infrared | 2.5 | Ti 68%, Ge 32%; stretches Ti–Ge |
| 68 | 266.1 | 7.98 | B1 | Raman and infrared | 6.2 | Ti 73%, Ge 27%; stretches Ti–Ge |
| 69 | 266.6 | 7.99 | B2 | Raman and infrared | 10.4 | Ti 57%, Ge 43%; stretches Ti–Ge |
| 70 | 269.8 | 8.09 | B2 | Raman and infrared | 8.1 | Ti 51%, Ge 49%; stretches Ti–Ge |
| 71 | 271.4 | 8.13 | B1 | Raman and infrared | 5.7 | Ti 75%, Ge 25%; stretches Ti–Ge |
| 72 | 281.2 | 8.43 | B1 | Raman and infrared | 8.1 | Ti 67%, Ge 33%; stretches Ti–Ge |
| 73 | 284.8 | 8.54 | B2 | Raman and infrared | 6.1 | Ge 54%, Ti 46%; stretches Ti–Ge |
| 74 | 285.6 | 8.56 | A1 | Raman and infrared | 1.5 | Ti 84%, Ge 16%; stretches Ti–Ge |
| 75 | 316.3 | 9.48 | A1 | Raman and infrared | 1.9 | Ti 68%, Ge 32%; stretches Ti–Ge |

The eigenvectors of the lowest and highest modes follow, weighted by mass and of unit length, with one partner of any degenerate set:

| Atom | 39 cm⁻¹ (B2) | 42 cm⁻¹ (B1) | 46 cm⁻¹ (B1) | 286 cm⁻¹ (A1) | 316 cm⁻¹ (A1) |
| --- | --- | --- | --- | --- | --- |
| Ti1 | 0.000 0.136 0.000 | -0.169 0.000 0.000 | -0.063 0.000 0.000 | 0.000 0.000 -0.114 | 0.000 0.000 0.015 |
| Ti2 | 0.000 0.006 0.000 | -0.066 0.000 0.015 | 0.132 0.000 -0.040 | 0.022 0.000 -0.005 | 0.019 0.000 0.019 |
| Ti3 | 0.000 -0.236 0.000 | 0.153 0.000 0.000 | 0.270 0.000 0.000 | 0.000 0.000 -0.007 | 0.000 0.000 -0.822 |
| Ti4 | 0.000 0.089 0.000 | -0.167 0.000 0.004 | 0.016 0.000 0.012 | 0.041 0.000 0.075 | 0.007 0.000 -0.039 |
| Ti5 | 0.000 0.131 0.000 | -0.137 0.000 0.000 | -0.077 0.000 0.000 | 0.000 0.000 -0.898 | 0.000 0.000 -0.002 |
| Ti6 | 0.000 0.006 0.000 | -0.066 0.000 -0.015 | 0.132 0.000 0.040 | -0.022 0.000 -0.005 | -0.019 0.000 0.019 |
| Ti7 | 0.000 -0.226 0.000 | 0.143 0.000 0.000 | 0.339 0.000 0.000 | 0.000 0.000 0.016 | 0.000 0.000 -0.015 |
| Ti8 | 0.000 0.089 0.000 | -0.167 0.000 -0.004 | 0.016 0.000 -0.012 | -0.041 0.000 0.075 | -0.007 0.000 -0.039 |
| Ge1 | 0.000 0.167 0.000 | -0.151 0.000 0.086 | -0.121 0.000 -0.066 | -0.073 0.000 -0.014 | -0.001 0.000 -0.002 |
| Ge2 | 0.000 0.027 0.000 | -0.083 0.000 0.000 | 0.201 0.000 0.000 | 0.000 0.000 -0.018 | 0.000 0.000 0.500 |
| Ge3 | 0.000 -0.309 0.000 | 0.315 0.000 0.005 | -0.091 0.000 -0.010 | -0.004 0.000 0.006 | -0.076 0.000 0.126 |
| Ge4 | 0.000 0.147 0.000 | 0.119 0.000 0.029 | -0.299 0.000 -0.022 | -0.070 0.000 0.175 | 0.001 0.000 0.001 |
| Ge5 | 0.000 -0.296 0.000 | 0.192 0.000 0.030 | 0.381 0.000 -0.093 | -0.003 0.000 -0.004 | -0.074 0.000 -0.004 |
| Ge6 | 0.000 0.081 0.000 | -0.201 0.000 0.000 | 0.047 0.000 0.000 | 0.000 0.000 -0.019 | 0.000 0.000 -0.116 |
| Ge7 | 0.000 0.163 0.000 | -0.210 0.000 0.000 | -0.051 0.000 0.000 | 0.000 0.000 0.032 | 0.000 0.000 0.004 |
| Ge8 | 0.000 0.165 0.000 | -0.214 0.000 0.014 | -0.051 0.000 0.000 | 0.092 0.000 0.131 | 0.005 0.000 0.007 |
| Ge9 | 0.000 0.167 0.000 | -0.151 0.000 -0.086 | -0.121 0.000 0.066 | 0.073 0.000 -0.014 | 0.001 0.000 -0.002 |
| Ge10 | 0.000 0.014 0.000 | -0.061 0.000 0.000 | 0.181 0.000 0.000 | 0.000 0.000 -0.026 | 0.000 0.000 0.039 |
| Ge11 | 0.000 -0.309 0.000 | 0.315 0.000 -0.005 | -0.091 0.000 0.010 | 0.004 0.000 0.006 | 0.076 0.000 0.126 |
| Ge12 | 0.000 0.147 0.000 | 0.119 0.000 -0.029 | -0.299 0.000 0.022 | 0.070 0.000 0.175 | -0.001 0.000 0.001 |
| Ge13 | 0.000 -0.296 0.000 | 0.192 0.000 -0.030 | 0.381 0.000 0.093 | 0.003 0.000 -0.004 | 0.074 0.000 -0.004 |
| Ge14 | 0.000 0.082 0.000 | -0.192 0.000 0.000 | 0.036 0.000 0.000 | 0.000 0.000 -0.029 | 0.000 0.000 0.013 |
| Ge15 | 0.000 0.161 0.000 | -0.225 0.000 0.000 | -0.036 0.000 0.000 | 0.000 0.000 0.167 | 0.000 0.000 0.005 |
| Ge16 | 0.000 0.165 0.000 | -0.214 0.000 -0.014 | -0.051 0.000 0.000 | -0.092 0.000 0.131 | -0.005 0.000 0.007 |
| Ba1 | 0.000 0.244 0.000 | 0.207 0.000 0.000 | -0.348 0.000 0.000 | 0.000 0.000 0.005 | 0.000 0.000 0.001 |
| Ba2 | 0.000 -0.443 0.000 | 0.402 0.000 0.000 | -0.117 0.000 0.000 | 0.000 0.000 0.000 | 0.000 0.000 0.000 |

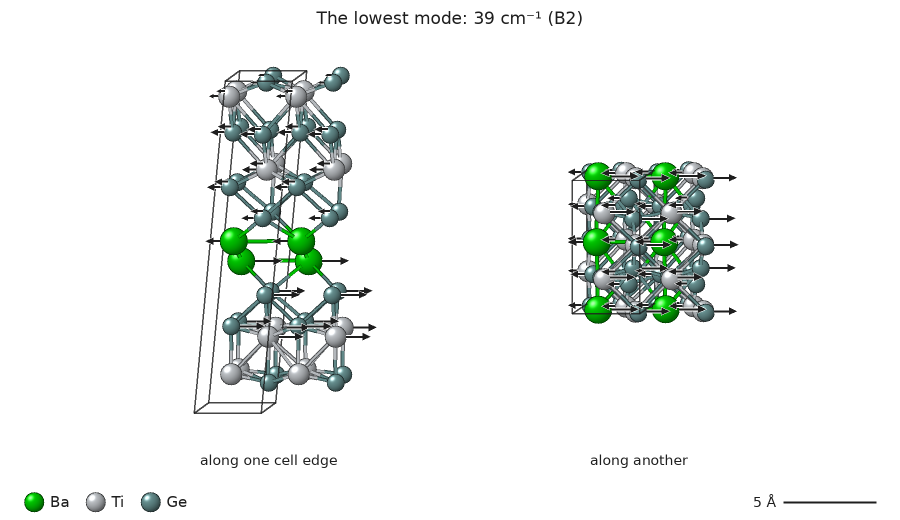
The lowest mode of polymorph S1 of BaTi4Ge8, at 39 cm⁻¹ (B2). Its kinetic energy and motion: Ge 59%, Ba 26%, Ti 16%. The arrows give the atoms' displacements, much enlarged and seen along two edges of the cell. Those under 15% of the largest are left out.

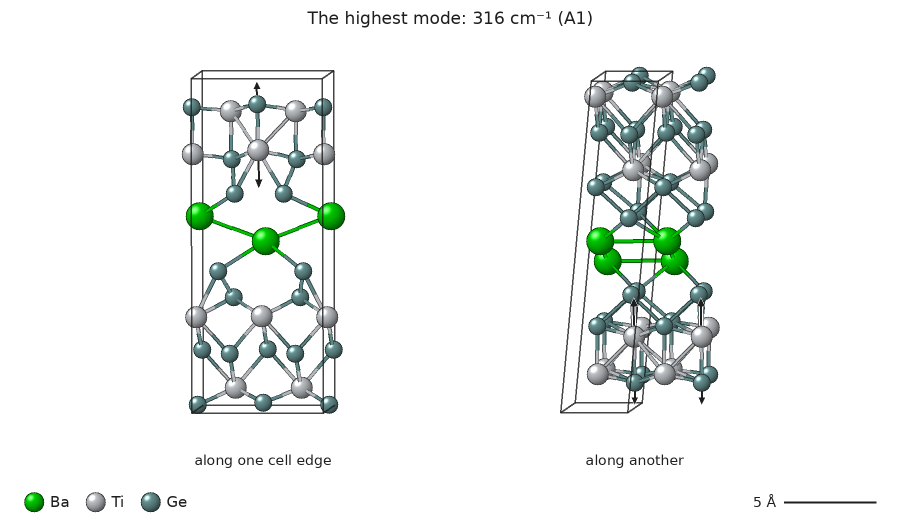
The highest mode of polymorph S1 of BaTi4Ge8, at 316 cm⁻¹ (A1). Its kinetic energy and motion: Ti 68%, Ge 32%; stretches Ti–Ge. The arrows give the atoms' displacements, much enlarged and seen along two edges of the cell. Those under 15% of the largest are left out.

### Convergence and error bars

To test the settings, a mode was frozen in, by 0.03 Å for the atom that moves most, in both senses. The table has its normal coordinate Q in Å √amu, and the returned forces projected on it, in eV/(Å √amu). The frequency is 521.47 times the root of (F₋ − F₊)/2Q.

| Mode | k-mesh | Cutoff (eV) | Q | F₊ | F₋ | cm⁻¹ |
| --- | --- | --- | --- | --- | --- | --- |
| 39 cm⁻¹ (B2) | 10×5×2 | 500 | 0.79353 | -0.004383 | 0.004476 | 38.96 |
| 39 cm⁻¹ (B2) | 14×7×3 | 500 | 0.79353 | -0.004226 | 0.004214 | 38.03 |
| 39 cm⁻¹ (B2) | 10×5×2 | 650 | 0.79353 | -0.004388 | 0.004481 | 38.98 |
| 316 cm⁻¹ (A1) | 10×5×2 | 500 | 0.25260 | -0.096691 | 0.089498 | 316.58 |
| 316 cm⁻¹ (A1) | 14×7×3 | 500 | 0.25260 | -0.098499 | 0.086115 | 315.23 |
| 316 cm⁻¹ (A1) | 10×5×2 | 650 | 0.25260 | -0.096825 | 0.089366 | 316.58 |

So the mode at 39 cm⁻¹ (B2) moves by 0.93 for the finer mesh, 0.02 for the higher cutoff, 0.10 for freezing the mode in place of single atoms and 0.67 for the noise in the force constants, which add in quadrature to ±1.2 cm⁻¹.

So the mode at 316 cm⁻¹ (A1) moves by 1.34 for the finer mesh, 0.00 for the higher cutoff, 0.32 for freezing the mode in place of single atoms and 0.05 for the noise in the force constants, which add in quadrature to ±1.4 cm⁻¹.

The error bars are numerical, and rounded up. They leave out the functional's own error, which is usually the larger, and all effects of temperature.

### Against the learned potential

The search for structures calculated the same modes in its learned interatomic potential, which is neither PET-MAD nor PET-OMat, and returned the frequencies in the last column.

| Place | DFT (cm⁻¹) | Potential (cm⁻¹) |
| --- | --- | --- |
| 1 | 39 | 41 |
| 2 | 42 | 41 |
| 3 | 46 | 47 |
| 4 | 51 | 54 |
| 5 | 60 | 60 |
| 6 | 70 | 72 |
| 7 | 74 | 73 |
| 8 | 75 | 75 |
| 9 | 79 | 79 |
| 10 | 85 | 83 |
| 11 | 86 | 88 |
| 12 | 88 | 89 |
| 13 | 96 | 95 |
| 14 | 98 | 99 |
| 15 | 100 | 101 |
| 16 | 101 | 102 |
| 17 | 114 | 114 |
| 18 | 117 | 118 |
| 19 | 119 | 120 |
| 20 | 123 | 121 |
| 21 | 131 | 126 |
| 22 | 133 | 132 |
| 23 | 137 | 137 |
| 24 | 138 | 138 |
| 25 | 144 | 145 |
| 26 | 145 | 146 |
| 27 | 148 | 146 |
| 28 | 151 | 148 |
| 29 | 166 | 163 |
| 30 | 166 | 165 |
| 31 | 171 | 169 |
| 32 | 173 | 170 |
| 33 | 174 | 171 |
| 34 | 176 | 176 |
| 35 | 177 | 176 |
| 36 | 182 | 176 |
| 37 | 185 | 181 |
| 38 | 186 | 182 |
| 39 | 188 | 186 |
| 40 | 192 | 191 |
| 41 | 201 | 197 |
| 42 | 204 | 199 |
| 43 | 204 | 201 |
| 44 | 206 | 203 |
| 45 | 208 | 205 |
| 46 | 210 | 207 |
| 47 | 214 | 209 |
| 48 | 216 | 212 |
| 49 | 217 | 213 |
| 50 | 220 | 214 |
| 51 | 223 | 224 |
| 52 | 224 | 225 |
| 53 | 226 | 226 |
| 54 | 232 | 230 |
| 55 | 234 | 232 |
| 56 | 235 | 233 |
| 57 | 237 | 233 |
| 58 | 238 | 234 |
| 59 | 239 | 234 |
| 60 | 243 | 236 |
| 61 | 246 | 241 |
| 62 | 248 | 248 |
| 63 | 252 | 254 |
| 64 | 258 | 258 |
| 65 | 259 | 260 |
| 66 | 259 | 263 |
| 67 | 263 | 265 |
| 68 | 266 | 266 |
| 69 | 267 | 269 |
| 70 | 270 | 271 |
| 71 | 271 | 273 |
| 72 | 281 | 283 |
| 73 | 285 | 285 |
| 74 | 286 | 293 |
| 75 | 316 | 316 |

Paired in order of frequency, the learned potential's 75 optical modes differ from DFT's by 3 cm⁻¹ in root mean square, and by 8 at most. Above 100 cm⁻¹ the potential is 0.6% lower at the median. Its lowest is 41 cm⁻¹ and its highest 316. Each method is on its own relaxed cell.

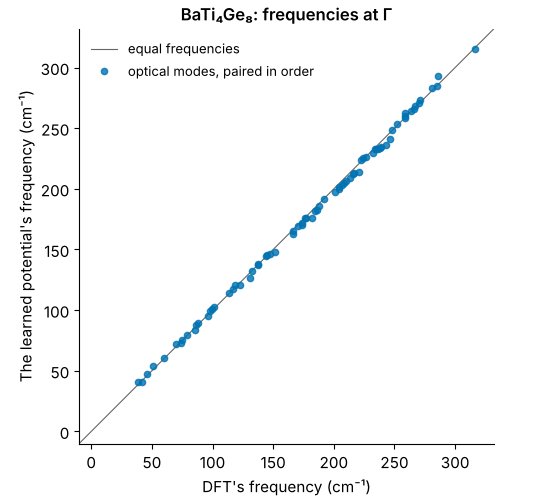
The optical frequencies at Γ of polymorph S1 of BaTi4Ge8, in the learned potential against DFT, paired in order of frequency and not by symmetry. An imaginary frequency is drawn as negative.

```
Our DFT code, r²SCAN+rVV10, a relaxation of the cell and the atoms: 26 atoms (Amm2 at rest), 10×5×2 k-points, 500 eV, 9 s on one NVIDIA H100 GPU
Our DFT code, r²SCAN+rVV10, the forces and stress at rest: 26 atoms (Amm2 at rest), 10×5×2 k-points, 500 eV, 4 s on one NVIDIA H100 GPU
Our DFT code, r²SCAN+rVV10, the forces of a displaced cell: 26 atoms (Amm2 at rest), 10×5×2 k-points, 500 eV, 5 s (median of 52 runs) on one NVIDIA H100 GPU
Our DFT code, r²SCAN+rVV10, the forces of a frozen mode: 26 atoms (Amm2 at rest), 10×5×2 k-points, 500 eV, 4 s (median of 4 runs) on one NVIDIA H100 GPU
Our DFT code, r²SCAN+rVV10, the forces of a frozen mode: 26 atoms (Amm2 at rest), 14×7×3 k-points, 500 eV, 7 s (median of 4 runs) on one NVIDIA H100 GPU
Our DFT code, r²SCAN+rVV10, the forces of a frozen mode: 26 atoms (Amm2 at rest), 10×5×2 k-points, 650 eV, 5 s (median of 4 runs) on one NVIDIA H100 GPU
```

### Limits

Only Γ was calculated, so these modes say nothing of distortions that enlarge the cell. They are harmonic, at 0 K.

## The vibrations under pressure: polymorph S1 of BaTi4Ge8

The modes are from r²SCAN+rVV10, in our DFT code. The log of the vibrations tells of the occupations.

Pressure shortens bonds and usually raises their frequencies, and a mode that falls instead may point to a coming distortion. The elastic constants and the atoms' shifts under strain, from strained cells, gave the cell and the atoms for a small pressure of each sign. Each of those cells then had its force constants calculated as the relaxed one had, by displacements of 0.015 Å in r²SCAN+rVV10, in our DFT code.

The relaxed cell was strained in each of the six ways, in both senses, with the atoms held at their fractional places. The stress in GPa, positive in tension, and the forces in eV/Å are from r²SCAN+rVV10 on a mesh of 11×6×3 k-points. Shears are engineering strains, and tensors are listed as xx, yy, zz, yz, xz and xy. Our DFT code returned:

```
strain xx +1%
stress 1.6819 0.6371 0.5161 0.0004 0.0000 0.0000
Ti1 0.00000 -0.00014 -0.01067
Ti2 -0.00664 0.00012 0.03964
Ti3 0.00000 0.00005 -0.08213
Ti4 0.00235 -0.00014 0.00950
Ti5 0.00000 -0.00010 0.02841
Ti6 0.00664 0.00012 0.03964
Ti7 0.00000 0.00005 -0.01529
Ti8 -0.00235 -0.00014 0.00950
Ge1 0.00707 0.00003 -0.01565
Ge2 0.00000 0.00000 -0.03188
Ge3 -0.00023 0.00004 0.02623
Ge4 0.05809 0.00002 -0.00339
Ge5 0.01051 -0.00007 0.01589
Ge6 0.00000 0.00001 0.02034
Ge7 0.00000 0.00006 -0.01618
Ge8 0.00238 0.00008 0.00672
Ge9 -0.00707 0.00003 -0.01565
Ge10 0.00000 0.00002 -0.03922
Ge11 0.00023 0.00004 0.02623
Ge12 -0.05809 0.00002 -0.00339
Ge13 -0.01051 -0.00007 0.01589
Ge14 0.00000 0.00002 0.00775
Ge15 0.00000 -0.00005 -0.03588
Ge16 -0.00238 0.00008 0.00672
Ba1 0.00000 -0.00010 -0.01473
Ba2 0.00000 0.00008 0.03163

strain xx -1%
stress -1.8871 -0.7264 -0.4606 0.0005 0.0000 0.0000
Ti1 0.00000 -0.00013 0.03031
Ti2 0.00982 0.00015 -0.01573
Ti3 0.00000 0.00004 0.05560
Ti4 0.01113 -0.00018 0.01005
Ti5 0.00000 -0.00014 -0.00118
Ti6 -0.00982 0.00015 -0.01573
Ti7 0.00000 0.00008 -0.00310
Ti8 -0.01113 -0.00018 0.01005
Ge1 -0.01668 0.00000 0.00425
Ge2 0.00000 0.00000 0.00081
Ge3 0.03974 0.00000 -0.01103
Ge4 -0.05992 0.00004 -0.00214
Ge5 -0.00007 -0.00008 -0.00983
Ge6 0.00000 0.00002 -0.02576
Ge7 0.00000 0.00015 -0.00349
Ge8 -0.00244 0.00004 -0.01599
Ge9 0.01668 0.00000 0.00425
Ge10 0.00000 0.00000 0.00793
Ge11 -0.03974 0.00000 -0.01103
Ge12 0.05992 0.00004 -0.00214
Ge13 0.00007 -0.00008 -0.00983
Ge14 0.00000 0.00005 -0.01923
Ge15 0.00000 -0.00001 0.00020
Ge16 0.00244 0.00004 -0.01599
Ba1 0.00000 -0.00005 0.03217
Ba2 0.00000 0.00011 0.00661

strain yy +1%
stress 0.6174 1.9459 0.5843 0.0003 0.0000 0.0000
Ti1 0.00000 -0.00015 0.00081
Ti2 0.00240 0.00012 0.03874
Ti3 0.00000 0.00002 -0.04269
Ti4 0.00514 -0.00014 -0.00887
Ti5 0.00000 -0.00012 0.00468
Ti6 -0.00240 0.00012 0.03874
Ti7 0.00000 0.00005 -0.02692
Ti8 -0.00514 -0.00014 -0.00887
Ge1 0.01060 0.00005 0.00927
Ge2 0.00000 0.00000 0.00715
Ge3 0.05058 0.00001 0.04918
Ge4 -0.02577 0.00003 -0.04627
Ge5 0.00478 -0.00006 -0.01186
Ge6 0.00000 0.00001 -0.01838
Ge7 0.00000 0.00013 -0.00212
Ge8 -0.00527 0.00001 -0.00092
Ge9 -0.01060 0.00005 0.00927
Ge10 0.00000 0.00002 -0.00393
Ge11 -0.05058 0.00001 0.04918
Ge12 0.02577 0.00003 -0.04627
Ge13 -0.00478 -0.00006 -0.01186
Ge14 0.00000 0.00001 -0.01313
Ge15 0.00000 0.00002 -0.00233
Ge16 0.00527 0.00001 -0.00092
Ba1 0.00000 -0.00011 -0.00017
Ba2 0.00000 0.00007 0.03854

strain yy -1%
stress -0.7466 -2.1145 -0.5470 0.0006 0.0000 0.0000
Ti1 0.00000 -0.00013 0.01768
Ti2 0.00032 0.00013 -0.01411
Ti3 0.00000 0.00005 0.01501
Ti4 0.00836 -0.00020 0.02784
Ti5 0.00000 -0.00011 0.02390
Ti6 -0.00032 0.00013 -0.01411
Ti7 0.00000 0.00008 0.00784
Ti8 -0.00836 -0.00020 0.02784
Ge1 -0.02187 -0.00002 -0.02682
Ge2 0.00000 0.00001 -0.04066
Ge3 -0.01961 0.00001 -0.03879
Ge4 0.03777 0.00003 0.04833
Ge5 0.00652 -0.00010 0.02143
Ge6 0.00000 0.00002 0.01826
Ge7 0.00000 0.00009 -0.02271
Ge8 0.00486 0.00011 -0.00368
Ge9 0.02187 -0.00002 -0.02682
Ge10 0.00000 0.00000 -0.02918
Ge11 0.01961 0.00001 -0.03879
Ge12 -0.03777 0.00003 0.04833
Ge13 -0.00652 -0.00010 0.02143
Ge14 0.00000 0.00005 0.00406
Ge15 0.00000 -0.00007 -0.03843
Ge16 -0.00486 0.00011 -0.00368
Ba1 0.00000 -0.00004 0.01523
Ba2 0.00000 0.00013 0.00065

strain zz +1%
stress 0.4330 0.5255 1.9455 0.0005 0.0000 0.0000
Ti1 0.00000 -0.00011 -0.10159
Ti2 0.00687 0.00012 -0.03692
Ti3 0.00000 0.00004 0.03319
Ti4 0.00873 -0.00016 0.08292
Ti5 0.00000 -0.00012 -0.01269
Ti6 -0.00687 0.00012 -0.03692
Ti7 0.00000 0.00007 0.07319
Ti8 -0.00873 -0.00016 0.08292
Ge1 0.00525 -0.00002 0.01956
Ge2 0.00000 0.00001 -0.08171
Ge3 -0.00935 0.00001 0.09264
Ge4 0.01182 0.00002 -0.07379
Ge5 -0.01381 -0.00008 0.05240
Ge6 0.00000 0.00001 -0.04874
Ge7 0.00000 0.00010 -0.01297
Ge8 0.00417 0.00008 -0.00498
Ge9 -0.00525 -0.00002 0.01956
Ge10 0.00000 -0.00001 -0.06192
Ge11 0.00935 0.00001 0.09264
Ge12 -0.01182 0.00002 -0.07379
Ge13 0.01381 -0.00008 0.05240
Ge14 0.00000 0.00006 -0.05324
Ge15 0.00000 -0.00005 -0.02163
Ge16 -0.00417 0.00008 -0.00498
Ba1 0.00000 -0.00003 -0.03108
Ba2 0.00000 0.00011 0.05557

strain zz -1%
stress -0.5451 -0.6069 -2.0186 0.0004 0.0000 0.0000
Ti1 0.00000 -0.00018 0.13031
Ti2 -0.00425 0.00015 0.07342
Ti3 0.00000 0.00005 -0.07175
Ti4 0.00519 -0.00014 -0.07051
Ti5 0.00000 -0.00014 0.04127
Ti6 0.00425 0.00015 0.07342
Ti7 0.00000 0.00006 -0.10616
Ti8 -0.00519 -0.00014 -0.07051
Ge1 -0.01384 0.00005 -0.03523
Ge2 0.00000 -0.00001 0.06167
Ge3 0.04358 0.00001 -0.08517
Ge4 -0.00460 0.00004 0.07528
Ge5 0.02506 -0.00007 -0.05423
Ge6 0.00000 0.00002 0.04956
Ge7 0.00000 0.00010 -0.00961
Ge8 -0.00453 0.00004 -0.00113
Ge9 0.01384 0.00005 -0.03523
Ge10 0.00000 0.00003 0.03873
Ge11 -0.04358 0.00001 -0.08517
Ge12 0.00460 0.00004 0.07528
Ge13 -0.02506 -0.00007 -0.05423
Ge14 0.00000 0.00001 0.04717
Ge15 0.00000 -0.00002 -0.01609
Ge16 0.00453 0.00004 -0.00113
Ba1 0.00000 -0.00013 0.04841
Ba2 0.00000 0.00008 -0.01831

strain yz +2%
stress -0.0579 -0.0973 -0.0242 1.4201 0.0000 0.0000
Ti1 0.00000 -0.05004 0.01600
Ti2 0.00246 0.09686 0.01395
Ti3 0.00000 -0.14241 -0.01498
Ti4 0.00583 0.04924 0.00112
Ti5 0.00000 0.00161 0.01860
Ti6 -0.00246 0.09686 0.01395
Ti7 0.00000 -0.07323 -0.00804
Ti8 -0.00583 0.04924 0.00112
Ge1 -0.00797 0.06572 -0.01303
Ge2 0.00000 0.02926 -0.02227
Ge3 0.01174 0.11421 -0.00001
Ge4 0.00832 -0.13736 0.00614
Ge5 0.00840 -0.03974 0.01007
Ge6 0.00000 -0.06031 0.00538
Ge7 0.00000 -0.01856 -0.01222
Ge8 0.00007 0.00348 -0.00100
Ge9 0.00797 0.06572 -0.01303
Ge10 0.00000 0.00871 -0.02140
Ge11 -0.01174 0.11421 -0.00001
Ge12 -0.00832 -0.13736 0.00614
Ge13 -0.00840 -0.03974 0.01007
Ge14 0.00000 -0.02990 -0.00024
Ge15 0.00000 0.00844 -0.02110
Ge16 -0.00007 0.00348 -0.00100
Ba1 0.00000 -0.06676 0.00738
Ba2 0.00000 0.08843 0.01847

strain yz -2%
stress -0.0576 -0.0969 -0.0245 -1.4193 0.0000 0.0000
Ti1 0.00000 0.04978 0.01603
Ti2 0.00250 -0.09665 0.01382
Ti3 0.00000 0.14249 -0.01494
Ti4 0.00579 -0.04949 0.00113
Ti5 0.00000 -0.00184 0.01848
Ti6 -0.00250 -0.09665 0.01382
Ti7 0.00000 0.07335 -0.00782
Ti8 -0.00579 -0.04949 0.00113
Ge1 -0.00800 -0.06565 -0.01294
Ge2 0.00000 -0.02924 -0.02222
Ge3 0.01169 -0.11413 -0.00005
Ge4 0.00823 0.13738 0.00623
Ge5 0.00842 0.03960 0.01007
Ge6 0.00000 0.06032 0.00545
Ge7 0.00000 0.01877 -0.01222
Ge8 0.00006 -0.00340 -0.00105
Ge9 0.00800 -0.06565 -0.01294
Ge10 0.00000 -0.00869 -0.02144
Ge11 -0.01169 -0.11413 -0.00005
Ge12 -0.00823 0.13738 0.00623
Ge13 -0.00842 0.03960 0.01007
Ge14 0.00000 0.02994 -0.00022
Ge15 0.00000 -0.00849 -0.02104
Ge16 -0.00006 -0.00340 -0.00105
Ba1 0.00000 0.06660 0.00723
Ba2 0.00000 -0.08829 0.01830

strain xz +2%
stress -0.0926 -0.0382 -0.0191 0.0004 1.2643 0.0002
Ti1 -0.11163 -0.00014 0.01892
Ti2 0.12028 0.00012 0.00128
Ti3 -0.12530 0.00004 -0.00926
Ti4 0.03180 -0.00015 0.00561
Ti5 -0.03047 -0.00012 0.01740
Ti6 0.12028 0.00013 0.01853
Ti7 -0.01293 0.00006 -0.00881
Ti8 0.01808 -0.00014 0.00546
Ge1 -0.05351 0.00001 0.03105
Ge2 -0.08403 0.00001 -0.01769
Ge3 -0.00546 0.00001 0.01313
Ge4 0.01807 0.00004 -0.00864
Ge5 0.07386 -0.00007 -0.02745
Ge6 0.05942 0.00001 -0.00178
Ge7 0.00395 0.00011 -0.01007
Ge8 0.02392 0.00006 -0.00260
Ge9 -0.04448 0.00003 -0.04482
Ge10 -0.08468 0.00001 -0.01755
Ge11 -0.03474 0.00002 -0.00173
Ge12 0.00759 0.00001 0.00826
Ge13 0.05993 -0.00008 0.03494
Ge14 0.03631 0.00003 -0.00303
Ge15 -0.02647 -0.00002 -0.01598
Ge16 0.02437 0.00004 -0.00995
Ba1 -0.07887 -0.00007 0.00922
Ba2 0.09470 0.00010 0.01558

strain xz -2%
stress -0.0926 -0.0382 -0.0191 0.0004 -1.2643 -0.0002
Ti1 0.11163 -0.00014 0.01892
Ti2 -0.12028 0.00013 0.01853
Ti3 0.12530 0.00004 -0.00926
Ti4 -0.01808 -0.00014 0.00546
Ti5 0.03047 -0.00012 0.01740
Ti6 -0.12028 0.00012 0.00128
Ti7 0.01293 0.00006 -0.00881
Ti8 -0.03180 -0.00015 0.00561
Ge1 0.04448 0.00003 -0.04482
Ge2 0.08403 0.00001 -0.01769
Ge3 0.03474 0.00002 -0.00173
Ge4 -0.00759 0.00001 0.00826
Ge5 -0.05993 -0.00008 0.03494
Ge6 -0.05942 0.00001 -0.00178
Ge7 -0.00395 0.00011 -0.01007
Ge8 -0.02437 0.00004 -0.00995
Ge9 0.05351 0.00001 0.03105
Ge10 0.08468 0.00001 -0.01755
Ge11 0.00546 0.00001 0.01313
Ge12 -0.01807 0.00004 -0.00864
Ge13 -0.07386 -0.00007 -0.02745
Ge14 -0.03631 0.00003 -0.00303
Ge15 0.02647 -0.00002 -0.01598
Ge16 -0.02392 0.00006 -0.00260
Ba1 0.07887 -0.00007 0.00922
Ba2 -0.09470 0.00010 0.01558

strain xy +2%
stress -0.1275 -0.1147 0.0172 0.0004 0.0001 1.8603
Ti1 -0.00001 -0.00012 0.00494
Ti2 0.00047 0.01059 0.00797
Ti3 0.00001 0.00003 -0.00819
Ti4 0.00719 -0.01058 0.01381
Ti5 0.00000 -0.00011 0.00982
Ti6 -0.00048 -0.01033 0.00797
Ti7 -0.00002 0.00006 -0.00332
Ti8 -0.00727 0.01028 0.01380
Ge1 -0.00645 0.08175 -0.00392
Ge2 0.00005 0.00000 -0.00997
Ge3 0.01216 0.04795 0.00764
Ge4 0.00872 -0.04189 -0.00262
Ge5 0.00546 -0.04277 -0.00139
Ge6 0.00000 0.00002 -0.00512
Ge7 -0.00003 0.00009 -0.01118
Ge8 0.00027 0.00008 -0.00407
Ge9 0.00644 -0.08173 -0.00392
Ge10 0.00004 0.00001 -0.01103
Ge11 -0.01212 -0.04789 0.00769
Ge12 -0.00872 0.04195 -0.00263
Ge13 -0.00548 0.04262 -0.00140
Ge14 0.00000 0.00004 -0.00839
Ge15 -0.00004 -0.00004 -0.01840
Ge16 -0.00019 0.00004 -0.00406
Ba1 -0.00002 -0.00008 0.01053
Ba2 0.00001 0.00009 0.01546

strain xy -2%
stress -0.1275 -0.1147 0.0172 0.0004 -0.0001 -1.8603
Ti1 0.00001 -0.00012 0.00494
Ti2 0.00048 -0.01033 0.00797
Ti3 -0.00001 0.00003 -0.00819
Ti4 0.00727 0.01028 0.01380
Ti5 0.00000 -0.00011 0.00982
Ti6 -0.00047 0.01059 0.00797
Ti7 0.00002 0.00006 -0.00332
Ti8 -0.00719 -0.01058 0.01381
Ge1 -0.00644 -0.08173 -0.00392
Ge2 -0.00005 0.00000 -0.00997
Ge3 0.01212 -0.04789 0.00769
Ge4 0.00872 0.04195 -0.00263
Ge5 0.00548 0.04262 -0.00140
Ge6 0.00000 0.00002 -0.00512
Ge7 0.00003 0.00009 -0.01118
Ge8 0.00019 0.00004 -0.00406
Ge9 0.00645 0.08175 -0.00392
Ge10 -0.00004 0.00001 -0.01103
Ge11 -0.01216 0.04795 0.00764
Ge12 -0.00872 -0.04189 -0.00262
Ge13 -0.00546 -0.04277 -0.00139
Ge14 0.00000 0.00004 -0.00839
Ge15 0.00004 -0.00004 -0.01840
Ge16 -0.00027 0.00008 -0.00407
Ba1 0.00002 -0.00008 0.01053
Ba2 -0.00001 0.00009 0.01546
```

### The squeezed cell

Its vectors, as rows in Å, are:

```
 0.0000  -3.6574   0.0000
 7.2126   0.0000   0.0000
 0.0000   1.8287  17.9739
```

It returned this stress in GPa, positive in tension:

```
-1.0963   0.0000   0.0000
 0.0000  -1.1030   0.0022
 0.0000   0.0022  -1.0974
```

So its pressure is +1.1043 GPa from the relaxed cell's -0.0054, at a volume -1.20% from it. The largest force left on an atom is 4.1 meV/Å. Its displaced cells returned these forces in eV/Å, with the shifts in Å:

```
at rest
Ti1 0.00000 0.00192 -0.00127
Ti2 0.00084 0.00106 -0.00098
Ti3 0.00000 0.00004 -0.00168
Ti4 -0.00039 -0.00160 0.00005
Ti5 0.00000 0.00181 0.00026
Ti6 -0.00084 0.00106 -0.00098
Ti7 0.00000 0.00077 0.00099
Ti8 0.00039 -0.00160 0.00005
Ge1 0.00028 -0.00117 0.00032
Ge2 0.00000 -0.00010 0.00045
Ge3 0.00103 -0.00023 0.00198
Ge4 -0.00166 0.00051 -0.00097
Ge5 0.00034 -0.00078 -0.00088
Ge6 0.00000 0.00031 0.00065
Ge7 0.00000 -0.00064 0.00076
Ge8 -0.00009 0.00067 -0.00021
Ge9 -0.00028 -0.00117 0.00032
Ge10 0.00000 -0.00049 0.00003
Ge11 -0.00103 -0.00023 0.00198
Ge12 0.00166 0.00051 -0.00097
Ge13 -0.00034 -0.00078 -0.00088
Ge14 0.00000 0.00066 0.00015
Ge15 0.00000 -0.00079 0.00109
Ge16 0.00009 0.00067 -0.00021
Ba1 0.00000 -0.00026 -0.00413
Ba2 0.00000 -0.00014 0.00406

Ti1 moved by 0.00556 0.00141 0.01386
Ti1 -0.04611 -0.00678 -0.11354
Ti2 0.00057 0.00103 -0.00094
Ti3 0.00004 0.00003 -0.00106
Ti4 -0.00262 -0.00151 0.00870
Ti5 0.00264 0.00270 -0.00309
Ti6 -0.00037 0.00102 -0.00051
Ti7 -0.00005 0.00084 0.00170
Ti8 0.00631 -0.00150 0.01257
Ge1 0.02482 0.00128 0.00654
Ge2 0.00001 -0.00012 -0.00226
Ge3 0.00158 -0.00015 0.00261
Ge4 -0.00883 0.00060 0.00981
Ge5 0.00041 -0.00078 -0.00112
Ge6 0.00020 0.00034 -0.00196
Ge7 0.00441 0.00143 0.03897
Ge8 -0.00515 0.00123 0.01397
Ge9 0.00723 0.00114 0.00481
Ge10 -0.00007 -0.00049 -0.00178
Ge11 -0.00142 -0.00016 0.00235
Ge12 0.00458 0.00060 0.00284
Ge13 -0.00045 -0.00080 -0.00123
Ge14 -0.00002 0.00073 -0.00005
Ge15 0.00121 -0.00132 0.00129
Ge16 0.01187 0.00122 0.02267
Ba1 -0.00067 -0.00036 -0.00373
Ba2 -0.00011 -0.00023 0.00238

Ti1 moved by -0.00556 -0.00141 -0.01386
Ti1 0.04655 0.01068 0.11524
Ti2 0.00112 0.00108 -0.00106
Ti3 -0.00004 0.00005 -0.00223
Ti4 0.00181 -0.00171 -0.00867
Ti5 -0.00268 0.00087 0.00393
Ti6 -0.00131 0.00110 -0.00148
Ti7 0.00005 0.00070 0.00026
Ti8 -0.00567 -0.00172 -0.01269
Ge1 -0.02348 -0.00335 -0.00600
Ge2 -0.00002 -0.00010 0.00318
Ge3 0.00046 -0.00030 0.00135
Ge4 0.00534 0.00041 -0.01156
Ge5 0.00026 -0.00077 -0.00065
Ge6 -0.00021 0.00028 0.00329
Ge7 -0.00425 -0.00298 -0.03938
Ge8 0.00525 0.00010 -0.01479
Ge9 -0.00768 -0.00347 -0.00423
Ge10 0.00007 -0.00049 0.00186
Ge11 -0.00062 -0.00030 0.00162
Ge12 -0.00117 0.00042 -0.00489
Ge13 -0.00022 -0.00075 -0.00054
Ge14 0.00003 0.00057 0.00038
Ge15 -0.00122 -0.00026 0.00071
Ge16 -0.01315 0.00011 -0.02491
Ba1 0.00069 -0.00015 -0.00448
Ba2 0.00010 -0.00004 0.00571

Ti2 moved by 0.00000 0.00152 0.01492
Ti1 -0.00057 0.00190 -0.00098
Ti2 0.00012 -0.01192 -0.12400
Ti3 0.00267 -0.00005 0.00318
Ti4 -0.00103 -0.00145 0.00947
Ti5 0.00089 0.00182 0.00025
Ti6 -0.00139 0.00050 0.00774
Ti7 -0.00292 0.00102 0.00167
Ti8 0.00143 -0.00225 0.00671
Ge1 0.00051 -0.00118 0.00018
Ge2 -0.01522 0.00559 0.00530
Ge3 -0.00085 -0.00060 0.00001
Ge4 -0.00151 0.00048 -0.00073
Ge5 -0.00101 -0.00019 0.06157
Ge6 -0.00814 0.00087 0.00957
Ge7 -0.00130 -0.00052 0.00251
Ge8 -0.00027 0.00076 -0.00317
Ge9 -0.00042 -0.00110 -0.00022
Ge10 0.01270 0.00540 0.00258
Ge11 0.00077 -0.00028 0.00363
Ge12 0.00109 0.00052 -0.00028
Ge13 0.00268 -0.00046 0.00080
Ge14 0.01055 0.00138 0.01137
Ge15 0.00106 -0.00072 0.00242
Ge16 -0.00025 0.00076 0.00092
Ba1 0.00018 -0.00033 -0.00441
Ba2 0.00023 0.00005 0.00389

Ti2 moved by 0.00000 -0.00152 -0.01492
Ti1 0.00058 0.00195 -0.00156
Ti2 0.00164 0.01370 0.12513
Ti3 -0.00269 0.00010 -0.00680
Ti4 0.00028 -0.00172 -0.00894
Ti5 -0.00091 0.00180 0.00028
Ti6 -0.00031 0.00157 -0.00973
Ti7 0.00304 0.00053 0.00008
Ti8 -0.00063 -0.00095 -0.00643
Ge1 0.00006 -0.00115 0.00045
Ge2 0.01519 -0.00561 -0.00449
Ge3 0.00287 0.00015 0.00367
Ge4 -0.00181 0.00053 -0.00123
Ge5 0.00170 -0.00134 -0.06713
Ge6 0.00760 -0.00025 -0.00775
Ge7 0.00120 -0.00076 -0.00096
Ge8 0.00010 0.00058 0.00276
Ge9 -0.00012 -0.00123 0.00084
Ge10 -0.01289 -0.00624 -0.00269
Ge11 -0.00283 -0.00017 0.00028
Ge12 0.00223 0.00049 -0.00168
Ge13 -0.00340 -0.00111 -0.00256
Ge14 -0.00990 -0.00006 -0.01040
Ge15 -0.00100 -0.00088 -0.00025
Ge16 0.00046 0.00058 -0.00129
Ba1 -0.00017 -0.00018 -0.00384
Ba2 -0.00027 -0.00033 0.00422

Ti2 moved by 0.01500 0.00000 0.00000
Ti1 0.00027 0.00192 -0.00170
Ti2 -0.15230 0.00105 -0.00297
Ti3 0.00091 0.00004 -0.00276
Ti4 -0.00041 -0.00160 0.00131
Ti5 0.00048 0.00182 0.00160
Ti6 0.00821 0.00104 -0.00033
Ti7 -0.00004 0.00079 0.00240
Ti8 0.00574 -0.00159 -0.00025
Ge1 0.00005 -0.00118 0.00019
Ge2 0.05143 -0.00010 -0.01051
Ge3 0.00270 -0.00024 0.00092
Ge4 -0.00186 0.00051 -0.00102
Ge5 -0.00419 -0.00078 0.00016
Ge6 0.00935 0.00030 -0.00359
Ge7 -0.00033 -0.00064 -0.00032
Ge8 0.00064 0.00067 -0.00013
Ge9 -0.00026 -0.00118 0.00013
Ge10 0.05586 -0.00049 0.00695
Ge11 0.00128 -0.00023 0.00337
Ge12 0.00188 0.00051 -0.00124
Ge13 0.00745 -0.00078 -0.00039
Ge14 0.01304 0.00065 0.00868
Ge15 -0.00061 -0.00080 0.00117
Ge16 0.00044 0.00066 -0.00003
Ba1 0.00008 -0.00024 -0.00430
Ba2 0.00018 -0.00013 0.00262

Ti2 moved by -0.01500 0.00000 0.00000
Ti1 -0.00026 0.00192 -0.00088
Ti2 0.15382 0.00106 -0.00144
Ti3 -0.00136 0.00005 -0.00059
Ti4 -0.00044 -0.00161 -0.00156
Ti5 -0.00050 0.00179 -0.00109
Ti6 -0.00998 0.00108 -0.00143
Ti7 0.00028 0.00075 -0.00039
Ti8 -0.00492 -0.00161 0.00041
Ge1 0.00050 -0.00115 0.00046
Ge2 -0.05357 -0.00010 0.01213
Ge3 -0.00061 -0.00022 0.00306
Ge4 -0.00146 0.00051 -0.00092
Ge5 0.00493 -0.00078 -0.00142
Ge6 -0.00968 0.00031 0.00501
Ge7 0.00031 -0.00065 0.00183
Ge8 -0.00082 0.00067 -0.00023
Ge9 -0.00028 -0.00115 0.00051
Ge10 -0.05351 -0.00050 -0.00620
Ge11 -0.00324 -0.00023 0.00066
Ge12 0.00144 0.00051 -0.00070
Ge13 -0.00813 -0.00078 -0.00119
Ge14 -0.01262 0.00066 -0.00824
Ge15 0.00061 -0.00079 0.00101
Ge16 -0.00023 0.00068 -0.00034
Ba1 -0.00008 -0.00027 -0.00393
Ba2 -0.00019 -0.00014 0.00544

Ti3 moved by 0.00556 0.00141 0.01386
Ti1 0.00004 0.00190 -0.00070
Ti2 0.00026 0.00101 0.00477
Ti3 -0.05382 -0.01139 -0.19677
Ti4 0.00270 -0.00158 0.00104
Ti5 0.00002 0.00180 -0.00002
Ti6 0.00059 0.00102 0.00275
Ti7 0.00585 0.00062 0.00479
Ti8 -0.00316 -0.00158 0.00012
Ge1 0.00018 -0.00114 0.00005
Ge2 -0.00119 0.00008 0.09322
Ge3 -0.01425 0.00059 0.02293
Ge4 -0.00224 0.00051 -0.00007
Ge5 0.00349 0.00390 0.00243
Ge6 0.00074 0.00035 -0.00127
Ge7 0.00022 -0.00062 -0.00024
Ge8 0.00013 0.00061 0.00051
Ge9 -0.00015 -0.00113 0.00005
Ge10 0.00236 -0.00007 0.00432
Ge11 0.01976 0.00058 0.03746
Ge12 0.00210 0.00051 -0.00018
Ge13 0.03399 0.00372 0.00997
Ge14 0.00070 0.00053 0.00536
Ge15 0.00020 -0.00071 0.00197
Ge16 -0.00012 0.00060 0.00042
Ba1 -0.00018 -0.00017 -0.00266
Ba2 0.00178 0.00004 0.00972

Ti3 moved by -0.00556 -0.00141 -0.01386
Ti1 -0.00004 0.00194 -0.00187
Ti2 0.00143 0.00115 -0.00650
Ti3 0.05608 0.01176 0.19037
Ti4 -0.00344 -0.00163 -0.00090
Ti5 -0.00005 0.00182 0.00057
Ti6 -0.00225 0.00113 -0.00451
Ti7 -0.00583 0.00093 -0.00287
Ti8 0.00395 -0.00163 -0.00006
Ge1 0.00037 -0.00119 0.00058
Ge2 0.00077 -0.00036 -0.08760
Ge3 0.01722 -0.00105 -0.01940
Ge4 -0.00110 0.00051 -0.00189
Ge5 -0.00284 -0.00544 -0.00417
Ge6 -0.00075 0.00028 0.00274
Ge7 -0.00022 -0.00066 0.00179
Ge8 -0.00031 0.00072 -0.00089
Ge9 -0.00040 -0.00120 0.00058
Ge10 -0.00225 -0.00091 -0.00427
Ge11 -0.02336 -0.00105 -0.03533
Ge12 0.00125 0.00050 -0.00179
Ge13 -0.03599 -0.00560 -0.01176
Ge14 -0.00070 0.00077 -0.00491
Ge15 -0.00022 -0.00087 0.00015
Ge16 0.00033 0.00073 -0.00082
Ba1 0.00018 -0.00034 -0.00560
Ba2 -0.00183 -0.00032 -0.00169

Ti4 moved by 0.00000 0.00152 0.01492
Ti1 -0.00531 0.00205 0.01037
Ti2 0.00224 0.00123 0.00815
Ti3 0.00111 0.00008 -0.00113
Ti4 -0.00693 -0.01515 -0.13969
Ti5 0.00722 0.00199 0.01243
Ti6 -0.00052 0.00039 0.00550
Ti7 0.00193 0.00082 0.00111
Ti8 0.00067 -0.00071 0.00264
Ge1 0.00062 -0.00105 -0.00178
Ge2 0.00343 -0.00012 0.01295
Ge3 0.00003 -0.00035 0.00222
Ge4 -0.00112 0.00048 -0.00288
Ge5 -0.00005 -0.00072 -0.00047
Ge6 0.01257 0.00543 0.00390
Ge7 -0.00590 0.00013 0.01721
Ge8 -0.00048 0.00281 0.03765
Ge9 -0.00047 -0.00092 0.00013
Ge10 -0.00132 -0.00056 0.00753
Ge11 -0.00218 -0.00017 0.00117
Ge12 0.00022 0.00056 -0.00156
Ge13 -0.00012 -0.00082 -0.00089
Ge14 -0.01413 0.00505 0.00574
Ge15 0.00954 -0.00005 0.02042
Ge16 -0.00122 0.00002 -0.00077
Ba1 -0.00020 -0.00030 -0.00385
Ba2 0.00038 -0.00013 0.00388

Ti4 moved by 0.00000 -0.00152 -0.01492
Ti1 0.00527 0.00180 -0.01258
Ti2 -0.00062 0.00088 -0.01025
Ti3 -0.00124 0.00001 -0.00227
Ti4 0.00623 0.01194 0.13668
Ti5 -0.00716 0.00165 -0.01155
Ti6 -0.00118 0.00170 -0.00764
Ti7 -0.00186 0.00074 0.00084
Ti8 0.00015 -0.00246 -0.00260
Ge1 -0.00007 -0.00127 0.00231
Ge2 -0.00396 -0.00009 -0.01265
Ge3 0.00204 -0.00011 0.00173
Ge4 -0.00223 0.00054 0.00090
Ge5 0.00074 -0.00084 -0.00130
Ge6 -0.01262 -0.00499 -0.00241
Ge7 0.00512 -0.00139 -0.01492
Ge8 0.00026 -0.00121 -0.03597
Ge9 -0.00006 -0.00140 0.00045
Ge10 0.00163 -0.00042 -0.00783
Ge11 0.00011 -0.00029 0.00284
Ge12 0.00310 0.00045 -0.00042
Ge13 -0.00054 -0.00075 -0.00087
Ge14 0.01429 -0.00392 -0.00529
Ge15 -0.00864 -0.00152 -0.01743
Ge16 0.00141 0.00129 0.00042
Ba1 0.00019 -0.00021 -0.00443
Ba2 -0.00037 -0.00014 0.00422

Ti4 moved by 0.01500 0.00000 0.00000
Ti1 0.00510 0.00194 -0.00572
Ti2 0.00086 0.00105 -0.00148
Ti3 -0.00067 0.00005 0.00193
Ti4 -0.15243 -0.00160 -0.00626
Ti5 0.00591 0.00182 0.00556
Ti6 0.00450 0.00105 -0.00211
Ti7 -0.00176 0.00080 -0.00175
Ti8 0.00263 -0.00158 -0.00029
Ge1 -0.00040 -0.00120 0.00052
Ge2 0.00308 -0.00005 0.00702
Ge3 0.00129 -0.00025 0.00182
Ge4 -0.00186 0.00052 -0.00116
Ge5 0.00022 -0.00078 -0.00041
Ge6 0.05221 0.00026 0.00495
Ge7 0.00676 -0.00061 -0.00898
Ge8 0.00978 0.00066 0.00005
Ge9 -0.00018 -0.00119 0.00047
Ge10 0.00149 -0.00048 -0.00276
Ge11 -0.00183 -0.00025 0.00122
Ge12 0.00185 0.00049 -0.00140
Ge13 0.00030 -0.00080 -0.00059
Ge14 0.05130 0.00065 -0.00549
Ge15 0.00929 -0.00081 0.01337
Ge16 0.00238 0.00065 0.00127
Ba1 -0.00007 -0.00022 -0.00395
Ba2 0.00026 -0.00011 0.00413

Ti4 moved by -0.01500 0.00000 0.00000
Ti1 -0.00509 0.00190 0.00316
Ti2 0.00083 0.00107 -0.00017
Ti3 0.00063 0.00003 -0.00524
Ti4 0.15195 -0.00160 0.00696
Ti5 -0.00598 0.00180 -0.00499
Ti6 -0.00617 0.00107 -0.00003
Ti7 0.00178 0.00074 0.00373
Ti8 -0.00174 -0.00163 0.00024
Ge1 0.00096 -0.00113 0.00012
Ge2 -0.00341 -0.00016 -0.00634
Ge3 0.00074 -0.00021 0.00212
Ge4 -0.00147 0.00049 -0.00080
Ge5 0.00045 -0.00077 -0.00132
Ge6 -0.05421 0.00035 -0.00444
Ge7 -0.00730 -0.00067 0.01111
Ge8 -0.01002 0.00068 -0.00045
Ge9 -0.00037 -0.00114 0.00011
Ge10 -0.00129 -0.00050 0.00272
Ge11 -0.00020 -0.00021 0.00273
Ge12 0.00148 0.00052 -0.00056
Ge13 -0.00097 -0.00076 -0.00113
Ge14 -0.04953 0.00066 0.00499
Ge15 -0.00870 -0.00077 -0.01054
Ge16 -0.00219 0.00069 -0.00163
Ba1 0.00007 -0.00029 -0.00433
Ba2 -0.00026 -0.00016 0.00397

Ti5 moved by 0.00556 0.00141 0.01386
Ti1 0.00269 0.00290 -0.00480
Ti2 0.00227 0.00105 -0.00067
Ti3 0.00003 0.00003 -0.00197
Ti4 0.00660 -0.00140 0.01371
Ti5 -0.06155 -0.01204 -0.17822
Ti6 -0.00191 0.00105 -0.00134
Ti7 -0.00012 0.00075 0.00136
Ti8 -0.00229 -0.00142 0.00841
Ge1 0.00573 0.00257 0.00485
Ge2 -0.00007 -0.00018 -0.00011
Ge3 -0.00015 -0.00021 0.00305
Ge4 -0.00876 0.00096 0.02067
Ge5 -0.00015 -0.00077 -0.00148
Ge6 0.00004 0.00042 0.00039
Ge7 0.00083 -0.00114 0.00219
Ge8 0.01709 0.00125 0.03031
Ge9 0.02823 0.00273 0.01053
Ge10 -0.00001 -0.00049 -0.00217
Ge11 0.00005 -0.00020 0.00328
Ge12 0.01292 0.00095 0.03375
Ge13 0.00014 -0.00077 -0.00147
Ge14 0.00008 0.00070 -0.00299
Ge15 0.00488 0.00201 0.03652
Ge16 -0.00747 0.00126 0.01750
Ba1 0.00105 -0.00003 0.00255
Ba2 -0.00018 -0.00001 0.00615

Ti5 moved by -0.00556 -0.00141 -0.01386
Ti1 -0.00263 0.00090 0.00224
Ti2 -0.00058 0.00107 -0.00131
Ti3 -0.00004 0.00005 -0.00138
Ti4 -0.00756 -0.00181 -0.01390
Ti5 0.06138 0.01561 0.18034
Ti6 0.00022 0.00106 -0.00064
Ti7 0.00012 0.00079 0.00063
Ti8 0.00305 -0.00180 -0.00849
Ge1 -0.00504 -0.00485 -0.00409
Ge2 0.00007 -0.00003 0.00104
Ge3 0.00220 -0.00025 0.00096
Ge4 0.00474 0.00006 -0.02197
Ge5 0.00084 -0.00079 -0.00028
Ge6 -0.00003 0.00019 0.00102
Ge7 -0.00094 -0.00014 -0.00080
Ge8 -0.01903 0.00009 -0.03260
Ge9 -0.02769 -0.00476 -0.00964
Ge10 0.00001 -0.00049 0.00227
Ge11 -0.00210 -0.00026 0.00074
Ge12 -0.00857 0.00007 -0.03384
Ge13 -0.00084 -0.00079 -0.00029
Ge14 -0.00009 0.00060 0.00333
Ge15 -0.00472 -0.00388 -0.03627
Ge16 0.00805 0.00008 -0.01824
Ba1 -0.00104 -0.00048 -0.01073
Ba2 0.00022 -0.00026 0.00191

Ti7 moved by 0.00556 0.00141 0.01386
Ti1 -0.00005 0.00194 -0.00055
Ti2 0.00208 0.00130 -0.00135
Ti3 0.00592 -0.00012 0.00210
Ti4 -0.00358 -0.00160 0.00087
Ti5 -0.00012 0.00179 0.00063
Ti6 -0.00222 0.00129 0.00097
Ti7 -0.04306 -0.00976 -0.10783
Ti8 0.00227 -0.00160 -0.00052
Ge1 0.00052 -0.00116 0.00019
Ge2 0.00181 0.00006 0.00406
Ge3 -0.00461 0.00016 0.01906
Ge4 -0.00180 0.00053 0.00043
Ge5 0.02577 0.00354 0.00268
Ge6 0.00073 0.00027 0.00358
Ge7 0.00048 -0.00065 0.00138
Ge8 -0.00016 0.00067 0.00004
Ge9 -0.00024 -0.00117 0.00016
Ge10 0.00035 -0.00011 0.07273
Ge11 0.00081 0.00014 0.00627
Ge12 0.00198 0.00054 0.00047
Ge13 0.01204 0.00373 0.00155
Ge14 0.00044 0.00057 -0.00368
Ge15 0.00013 -0.00078 0.00047
Ge16 -0.00004 0.00067 0.00021
Ba1 -0.00039 -0.00023 -0.00723
Ba2 0.00096 0.00000 0.00324

Ti7 moved by -0.00556 -0.00141 -0.01386
Ti1 0.00004 0.00189 -0.00200
Ti2 -0.00037 0.00083 -0.00060
Ti3 -0.00577 0.00024 -0.00557
Ti4 0.00278 -0.00160 -0.00079
Ti5 0.00012 0.00183 -0.00010
Ti6 0.00049 0.00084 -0.00273
Ti7 0.04412 0.01154 0.10585
Ti8 -0.00147 -0.00161 0.00063
Ge1 0.00001 -0.00117 0.00044
Ge2 -0.00173 -0.00026 -0.00314
Ge3 0.00626 -0.00061 -0.01550
Ge4 -0.00154 0.00049 -0.00237
Ge5 -0.02573 -0.00540 -0.00411
Ge6 -0.00072 0.00034 -0.00214
Ge7 -0.00047 -0.00064 0.00014
Ge8 -0.00002 0.00067 -0.00044
Ge9 -0.00029 -0.00116 0.00047
Ge10 -0.00053 -0.00091 -0.06864
Ge11 -0.00261 -0.00060 -0.00232
Ge12 0.00135 0.00048 -0.00241
Ge13 -0.01300 -0.00522 -0.00341
Ge14 -0.00043 0.00075 0.00410
Ge15 -0.00013 -0.00080 0.00171
Ge16 0.00023 0.00067 -0.00059
Ba1 0.00041 -0.00028 -0.00109
Ba2 -0.00098 -0.00030 0.00454

Ge1 moved by 0.00000 0.00152 0.01492
Ti1 0.00241 0.00425 0.00462
Ti2 0.00071 0.00106 -0.00111
Ti3 0.00000 0.00005 -0.00195
Ti4 -0.00019 -0.00148 -0.00196
Ti5 -0.00753 0.00568 0.00819
Ti6 -0.00065 0.00111 -0.00149
Ti7 0.00004 0.00079 0.00085
Ti8 0.00022 -0.00141 -0.00010
Ge1 -0.01468 -0.01680 -0.09535
Ge2 0.00005 -0.00009 0.00067
Ge3 0.00121 -0.00024 0.00191
Ge4 0.01340 0.00840 0.05383
Ge5 0.00033 -0.00079 -0.00052
Ge6 -0.00007 0.00030 0.00125
Ge7 0.00470 -0.00037 0.00634
Ge8 -0.00027 0.00089 0.01070
Ge9 -0.00260 -0.00054 -0.00178
Ge10 0.00002 -0.00051 0.00046
Ge11 -0.00171 -0.00025 0.00249
Ge12 0.01341 0.00073 0.00055
Ge13 -0.00045 -0.00075 -0.00084
Ge14 0.00015 0.00065 0.00049
Ge15 -0.00421 -0.00062 0.00741
Ge16 -0.00005 0.00033 -0.00002
Ba1 -0.00410 -0.00008 0.00189
Ba2 -0.00014 -0.00033 0.00344

Ge1 moved by 0.00000 -0.00152 -0.01492
Ti1 -0.00230 -0.00058 -0.00702
Ti2 0.00098 0.00105 -0.00084
Ti3 0.00000 0.00003 -0.00139
Ti4 -0.00058 -0.00173 0.00213
Ti5 0.00757 -0.00228 -0.00749
Ti6 -0.00104 0.00100 -0.00043
Ti7 -0.00004 0.00075 0.00116
Ti8 0.00057 -0.00179 0.00020
Ge1 0.01414 0.01410 0.09331
Ge2 -0.00006 -0.00011 0.00021
Ge3 0.00083 -0.00022 0.00207
Ge4 -0.01565 -0.00663 -0.05339
Ge5 0.00034 -0.00077 -0.00125
Ge6 0.00007 0.00031 0.00003
Ge7 -0.00482 -0.00091 -0.00492
Ge8 0.00008 0.00042 -0.01137
Ge9 0.00212 -0.00179 0.00253
Ge10 -0.00002 -0.00048 -0.00043
Ge11 -0.00032 -0.00021 0.00147
Ge12 -0.01008 0.00029 -0.00253
Ge13 -0.00022 -0.00080 -0.00093
Ge14 -0.00016 0.00065 -0.00022
Ge15 0.00434 -0.00097 -0.00536
Ge16 0.00022 0.00100 -0.00037
Ba1 0.00393 -0.00043 -0.00983
Ba2 0.00010 0.00006 0.00463

Ge1 moved by 0.01500 0.00000 0.00000
Ti1 0.04198 0.00191 0.00742
Ti2 0.00061 0.00105 -0.00075
Ti3 0.00004 0.00006 -0.00181
Ti4 -0.00107 -0.00161 0.00039
Ti5 0.04565 0.00184 -0.01236
Ti6 -0.00084 0.00105 -0.00082
Ti7 0.00038 0.00079 0.00110
Ti8 0.00048 -0.00161 0.00028
Ge1 -0.12145 -0.00117 -0.01332
Ge2 -0.00003 -0.00008 0.00071
Ge3 0.00147 -0.00023 0.00186
Ge4 0.00561 0.00049 0.01694
Ge5 0.00049 -0.00081 -0.00117
Ge6 0.00004 0.00029 0.00003
Ge7 0.00098 -0.00062 0.00727
Ge8 -0.00330 0.00067 0.00003
Ge9 0.01453 -0.00119 0.00274
Ge10 0.00004 -0.00048 -0.00034
Ge11 -0.00132 -0.00024 0.00154
Ge12 0.00783 0.00051 0.00401
Ge13 -0.00061 -0.00079 -0.00080
Ge14 0.00023 0.00066 0.00030
Ge15 0.00146 -0.00082 -0.00502
Ge16 0.00247 0.00067 -0.00104
Ba1 0.00328 -0.00023 -0.01038
Ba2 0.00108 -0.00010 0.00313

Ge1 moved by -0.01500 0.00000 0.00000
Ti1 -0.04326 0.00193 -0.01065
Ti2 0.00107 0.00107 -0.00121
Ti3 -0.00004 0.00002 -0.00156
Ti4 0.00029 -0.00160 -0.00030
Ti5 -0.04429 0.00177 0.01208
Ti6 -0.00085 0.00107 -0.00113
Ti7 -0.00038 0.00075 0.00085
Ti8 0.00029 -0.00160 -0.00013
Ge1 0.12215 -0.00116 0.01564
Ge2 0.00003 -0.00013 0.00018
Ge3 0.00060 -0.00023 0.00209
Ge4 -0.00943 0.00053 -0.01930
Ge5 0.00020 -0.00075 -0.00059
Ge6 -0.00003 0.00032 0.00128
Ge7 -0.00093 -0.00066 -0.00581
Ge8 0.00311 0.00067 -0.00037
Ge9 -0.01499 -0.00114 -0.00200
Ge10 -0.00003 -0.00050 0.00038
Ge11 -0.00075 -0.00022 0.00241
Ge12 -0.00418 0.00051 -0.00594
Ge13 -0.00007 -0.00076 -0.00096
Ge14 -0.00023 0.00066 0.00000
Ge15 -0.00154 -0.00076 0.00709
Ge16 -0.00224 0.00067 0.00058
Ba1 -0.00344 -0.00029 0.00226
Ba2 -0.00105 -0.00017 0.00507

Ge2 moved by 0.00556 0.00141 0.01386
Ti1 0.00002 0.00195 -0.00401
Ti2 0.00969 0.00626 -0.00205
Ti3 -0.00081 0.00030 0.08654
Ti4 0.00737 -0.00159 0.01382
Ti5 -0.00008 0.00180 -0.00030
Ti6 0.02878 0.00610 0.00927
Ti7 0.00171 0.00094 0.00457
Ti8 -0.00461 -0.00161 0.01063
Ge1 0.00051 -0.00119 0.00055
Ge2 -0.04752 -0.01665 -0.18095
Ge3 0.00042 -0.00018 0.00363
Ge4 -0.00226 0.00051 -0.00125
Ge5 0.00083 -0.00086 -0.00102
Ge6 -0.00332 0.00622 0.06129
Ge7 0.00011 -0.00071 0.00131
Ge8 0.00045 0.00063 0.00205
Ge9 -0.00054 -0.00118 0.00051
Ge10 0.00942 -0.00035 -0.00794
Ge11 -0.00061 -0.00018 0.00345
Ge12 0.00223 0.00050 -0.00126
Ge13 -0.00117 -0.00087 -0.00019
Ge14 -0.00078 0.00072 -0.00261
Ge15 0.00043 -0.00074 0.00237
Ge16 -0.00025 0.00063 0.00082
Ba1 0.00002 -0.00026 -0.00415
Ba2 -0.00005 -0.00017 0.00486

Ge2 moved by -0.00556 -0.00141 -0.01386
Ti1 -0.00001 0.00188 0.00145
Ti2 -0.00831 -0.00411 0.00019
Ti3 0.00114 -0.00016 -0.09427
Ti4 -0.00740 -0.00163 -0.01270
Ti5 0.00006 0.00181 0.00087
Ti6 -0.03106 -0.00429 -0.01115
Ti7 -0.00183 0.00060 -0.00264
Ti8 0.00533 -0.00161 -0.01038
Ge1 0.00004 -0.00114 0.00008
Ge2 0.04790 0.01602 0.18329
Ge3 0.00164 -0.00028 0.00033
Ge4 -0.00106 0.00051 -0.00069
Ge5 -0.00010 -0.00069 -0.00068
Ge6 0.00304 -0.00496 -0.05856
Ge7 -0.00009 -0.00057 0.00028
Ge8 -0.00066 0.00070 -0.00246
Ge9 -0.00001 -0.00115 0.00012
Ge10 -0.00949 -0.00063 0.00807
Ge11 -0.00149 -0.00028 0.00046
Ge12 0.00109 0.00051 -0.00070
Ge13 0.00048 -0.00068 -0.00153
Ge14 0.00078 0.00060 0.00290
Ge15 -0.00046 -0.00084 -0.00022
Ge16 0.00046 0.00071 -0.00125
Ba1 -0.00002 -0.00026 -0.00411
Ba2 0.00005 -0.00010 0.00326

Ge3 moved by 0.00000 0.00152 0.01492
Ti1 0.00037 0.00197 -0.00073
Ti2 -0.00020 0.00069 -0.00268
Ti3 -0.02076 0.00092 0.03001
Ti4 -0.00055 -0.00169 0.00024
Ti5 -0.00030 0.00183 0.00149
Ti6 -0.00220 0.00099 0.00068
Ti7 0.01739 0.00117 0.01271
Ti8 0.00116 -0.00156 -0.00079
Ge1 0.00016 -0.00117 0.00024
Ge2 0.00021 -0.00004 0.00215
Ge3 0.01803 -0.00956 -0.13410
Ge4 -0.00316 0.00054 0.00185
Ge5 0.01660 0.00581 0.05811
Ge6 0.00011 0.00027 0.00094
Ge7 0.00006 -0.00069 0.00105
Ge8 -0.00045 0.00073 -0.00034
Ge9 0.00016 -0.00117 0.00083
Ge10 0.00011 -0.00046 0.00043
Ge11 -0.01318 -0.00043 0.00405
Ge12 0.00359 0.00052 -0.00028
Ge13 -0.00553 -0.00056 -0.00038
Ge14 -0.00026 0.00069 -0.00026
Ge15 -0.00026 -0.00084 0.00117
Ge16 0.00031 0.00072 -0.00034
Ba1 0.00481 0.00014 0.00628
Ba2 -0.01621 0.00118 0.01761

Ge3 moved by 0.00000 -0.00152 -0.01492
Ti1 -0.00034 0.00187 -0.00181
Ti2 0.00193 0.00144 0.00098
Ti3 0.02008 -0.00084 -0.03198
Ti4 -0.00025 -0.00152 -0.00024
Ti5 0.00031 0.00179 -0.00100
Ti6 0.00050 0.00113 -0.00266
Ti7 -0.01745 0.00038 -0.01052
Ti8 -0.00035 -0.00165 0.00087
Ge1 0.00039 -0.00116 0.00040
Ge2 -0.00020 -0.00017 -0.00122
Ge3 -0.01620 0.00852 0.13432
Ge4 -0.00018 0.00048 -0.00381
Ge5 -0.01500 -0.00668 -0.05745
Ge6 -0.00012 0.00035 0.00039
Ge7 -0.00007 -0.00059 0.00048
Ge8 0.00027 0.00060 -0.00007
Ge9 -0.00071 -0.00116 -0.00019
Ge10 -0.00012 -0.00052 -0.00033
Ge11 0.01127 -0.00004 -0.00006
Ge12 -0.00031 0.00049 -0.00167
Ge13 0.00485 -0.00100 -0.00156
Ge14 0.00026 0.00062 0.00057
Ge15 0.00027 -0.00075 0.00101
Ge16 -0.00014 0.00061 -0.00006
Ba1 -0.00506 -0.00070 -0.01497
Ba2 0.01640 -0.00152 -0.00946

Ge3 moved by 0.01500 0.00000 0.00000
Ti1 0.00021 0.00193 -0.00075
Ti2 0.00255 0.00103 -0.00282
Ti3 0.00775 0.00007 -0.02176
Ti4 -0.00012 -0.00158 -0.00098
Ti5 -0.00014 0.00181 -0.00097
Ti6 0.00141 0.00104 -0.00279
Ti7 -0.00489 0.00079 -0.00282
Ti8 -0.00041 -0.00158 0.00117
Ge1 0.00072 -0.00119 0.00051
Ge2 -0.00023 -0.00006 -0.00014
Ge3 -0.06369 -0.00025 0.01924
Ge4 -0.00241 0.00051 -0.00239
Ge5 0.00254 -0.00079 0.01240
Ge6 -0.00050 0.00028 0.00005
Ge7 0.00001 -0.00063 0.00065
Ge8 0.00016 0.00065 -0.00030
Ge9 -0.00057 -0.00116 0.00102
Ge10 0.00033 -0.00045 0.00178
Ge11 0.02727 -0.00024 0.01436
Ge12 0.00255 0.00049 -0.00307
Ge13 0.00019 -0.00080 -0.00988
Ge14 0.00014 0.00063 0.00101
Ge15 0.00006 -0.00083 0.00097
Ge16 0.00011 0.00067 -0.00018
Ba1 0.00161 -0.00025 0.00538
Ba2 0.02537 -0.00010 -0.00973

Ge3 moved by -0.01500 0.00000 0.00000
Ti1 -0.00021 0.00191 -0.00179
Ti2 -0.00077 0.00109 0.00090
Ti3 -0.00794 0.00001 0.01859
Ti4 -0.00067 -0.00163 0.00104
Ti5 0.00013 0.00180 0.00146
Ti6 -0.00311 0.00108 0.00083
Ti7 0.00517 0.00076 0.00492
Ti8 0.00121 -0.00163 -0.00113
Ge1 -0.00015 -0.00114 0.00013
Ge2 0.00023 -0.00015 0.00101
Ge3 0.06770 -0.00020 -0.01520
Ge4 -0.00090 0.00051 0.00046
Ge5 -0.00214 -0.00077 -0.01450
Ge6 0.00051 0.00034 0.00129
Ge7 -0.00001 -0.00066 0.00088
Ge8 -0.00033 0.00068 -0.00011
Ge9 0.00000 -0.00117 -0.00038
Ge10 -0.00037 -0.00053 -0.00165
Ge11 -0.03153 -0.00022 -0.01022
Ge12 0.00075 0.00052 0.00115
Ge13 -0.00105 -0.00076 0.00834
Ge14 -0.00014 0.00068 -0.00069
Ge15 -0.00005 -0.00075 0.00121
Ge16 0.00007 0.00066 -0.00022
Ba1 -0.00152 -0.00027 -0.01361
Ba2 -0.02487 -0.00017 0.01726

Ge4 moved by 0.00000 0.00152 0.01492
Ti1 0.00921 0.00197 0.00653
Ti2 0.00080 0.00107 -0.00074
Ti3 0.00014 0.00003 -0.00074
Ti4 -0.00057 -0.00165 -0.00185
Ti5 -0.01636 0.00228 0.02929
Ti6 -0.00058 0.00106 -0.00029
Ti7 -0.00008 0.00078 0.00252
Ti8 0.00080 -0.00158 -0.00052
Ge1 0.01781 0.00599 0.05279
Ge2 0.00001 -0.00011 0.00015
Ge3 -0.00040 -0.00017 0.00483
Ge4 0.01122 -0.00961 -0.12372
Ge5 0.00020 -0.00078 -0.00071
Ge6 -0.00002 0.00031 0.00073
Ge7 0.00104 -0.00077 0.00162
Ge8 -0.00044 0.00093 0.00137
Ge9 -0.00522 -0.00096 0.00191
Ge10 -0.00008 -0.00050 0.00003
Ge11 0.00110 -0.00021 0.00267
Ge12 -0.00521 0.00066 0.00128
Ge13 -0.00038 -0.00080 -0.00064
Ge14 -0.00014 0.00067 0.00044
Ge15 -0.00016 -0.00089 0.00308
Ge16 -0.00153 0.00070 -0.00104
Ba1 -0.01586 0.00105 0.00669
Ba2 0.00469 0.00051 0.01427

Ge4 moved by 0.00000 -0.00152 -0.01492
Ti1 -0.00909 0.00188 -0.00915
Ti2 0.00089 0.00105 -0.00122
Ti3 -0.00014 0.00005 -0.00258
Ti4 -0.00021 -0.00156 0.00193
Ti5 0.01709 0.00133 -0.03006
Ti6 -0.00111 0.00106 -0.00169
Ti7 0.00005 0.00076 -0.00054
Ti8 -0.00005 -0.00163 0.00062
Ge1 -0.01826 -0.00907 -0.05442
Ge2 -0.00001 -0.00010 0.00075
Ge3 0.00244 -0.00029 -0.00082
Ge4 -0.01410 0.01125 0.12495
Ge5 0.00048 -0.00078 -0.00105
Ge6 0.00003 0.00030 0.00058
Ge7 -0.00101 -0.00051 -0.00008
Ge8 0.00023 0.00040 -0.00184
Ge9 0.00468 -0.00138 -0.00117
Ge10 0.00008 -0.00048 0.00004
Ge11 -0.00310 -0.00025 0.00128
Ge12 0.00821 0.00038 -0.00317
Ge13 -0.00031 -0.00076 -0.00112
Ge14 0.00014 0.00064 -0.00014
Ge15 0.00014 -0.00070 -0.00095
Ge16 0.00172 0.00063 0.00061
Ba1 0.01564 -0.00150 -0.01504
Ba2 -0.00442 -0.00072 -0.00573

Ge4 moved by 0.01500 0.00000 0.00000
Ti1 -0.00570 0.00192 -0.00653
Ti2 0.00064 0.00105 -0.00084
Ti3 -0.00019 0.00005 -0.00220
Ti4 -0.00059 -0.00158 0.00058
Ti5 0.00539 0.00181 -0.00920
Ti6 -0.00062 0.00107 -0.00041
Ti7 0.00025 0.00076 0.00075
Ti8 0.00058 -0.00160 0.00147
Ge1 0.00799 -0.00119 0.01500
Ge2 -0.00005 -0.00009 -0.00018
Ge3 0.00027 -0.00023 0.00049
Ge4 -0.09075 0.00047 0.01160
Ge5 0.00041 -0.00079 -0.00091
Ge6 0.00022 0.00030 0.00032
Ge7 0.00065 -0.00062 0.00074
Ge8 0.00129 0.00065 -0.00067
Ge9 0.00581 -0.00116 -0.01159
Ge10 0.00012 -0.00049 -0.00062
Ge11 -0.00011 -0.00023 0.00003
Ge12 0.05013 0.00048 0.00570
Ge13 -0.00005 -0.00078 -0.00055
Ge14 -0.00014 0.00064 0.00000
Ge15 -0.00151 -0.00080 -0.00023
Ge16 0.00166 0.00066 0.00031
Ba1 0.02347 -0.00020 -0.01577
Ba2 0.00082 -0.00012 0.01267

Ge4 moved by -0.01500 0.00000 0.00000
Ti1 0.00566 0.00192 0.00424
Ti2 0.00103 0.00107 -0.00114
Ti3 0.00020 0.00003 -0.00112
Ti4 -0.00020 -0.00162 -0.00053
Ti5 -0.00539 0.00180 0.00972
Ti6 -0.00105 0.00105 -0.00156
Ti7 -0.00026 0.00079 0.00123
Ti8 0.00021 -0.00161 -0.00142
Ge1 -0.00705 -0.00114 -0.01418
Ge2 0.00004 -0.00012 0.00109
Ge3 0.00177 -0.00023 0.00349
Ge4 0.08365 0.00055 -0.01387
Ge5 0.00027 -0.00077 -0.00084
Ge6 -0.00022 0.00031 0.00099
Ge7 -0.00061 -0.00067 0.00081
Ge8 -0.00147 0.00068 0.00025
Ge9 -0.00620 -0.00117 0.01202
Ge10 -0.00012 -0.00050 0.00068
Ge11 -0.00191 -0.00023 0.00395
Ge12 -0.04303 0.00053 -0.00779
Ge13 -0.00063 -0.00078 -0.00120
Ge14 0.00014 0.00067 0.00032
Ge15 0.00148 -0.00079 0.00237
Ge16 -0.00147 0.00068 -0.00074
Ba1 -0.02392 -0.00031 0.00788
Ba2 -0.00091 -0.00016 -0.00469

Ge5 moved by 0.00000 0.00152 0.01492
Ti1 0.00015 0.00190 -0.00159
Ti2 0.00165 0.00161 0.06518
Ti3 -0.01022 0.00515 0.00586
Ti4 0.00007 -0.00155 0.00046
Ti5 -0.00002 0.00179 -0.00038
Ti6 -0.00124 0.00141 0.00069
Ti7 0.00114 0.00564 0.00407
Ti8 0.00012 -0.00160 0.00003
Ge1 -0.00002 -0.00115 0.00068
Ge2 -0.00115 -0.00021 0.00071
Ge3 0.01398 0.00565 0.05872
Ge4 -0.00169 0.00050 -0.00081
Ge5 -0.00651 -0.01835 -0.14089
Ge6 -0.00038 0.00034 0.00148
Ge7 0.00008 -0.00062 0.00050
Ge8 -0.00007 0.00062 0.00002
Ge9 -0.00036 -0.00114 0.00036
Ge10 0.00132 -0.00059 -0.00006
Ge11 0.00802 -0.00001 0.00255
Ge12 0.00133 0.00051 -0.00074
Ge13 -0.00321 -0.00010 -0.00395
Ge14 0.00064 0.00064 0.00145
Ge15 -0.00015 -0.00076 0.00103
Ge16 0.00009 0.00064 0.00013
Ba1 -0.00065 -0.00042 -0.00476
Ba2 -0.00294 0.00009 0.00922

Ge5 moved by 0.00000 -0.00152 -0.01492
Ti1 -0.00014 0.00194 -0.00096
Ti2 0.00008 0.00047 -0.06352
Ti3 0.01009 -0.00487 -0.00940
Ti4 -0.00084 -0.00165 -0.00037
Ti5 0.00002 0.00182 0.00089
Ti6 -0.00043 0.00073 -0.00267
Ti7 -0.00133 -0.00396 -0.00226
Ti8 0.00066 -0.00160 0.00005
Ge1 0.00057 -0.00118 -0.00004
Ge2 0.00110 0.00000 0.00016
Ge3 -0.01280 -0.00686 -0.05684
Ge4 -0.00162 0.00052 -0.00115
Ge5 0.00817 0.01727 0.13825
Ge6 0.00033 0.00027 -0.00014
Ge7 -0.00007 -0.00067 0.00102
Ge8 -0.00011 0.00071 -0.00041
Ge9 -0.00020 -0.00120 0.00028
Ge10 -0.00126 -0.00039 0.00007
Ge11 -0.01010 -0.00046 0.00138
Ge12 0.00198 0.00051 -0.00122
Ge13 0.00248 -0.00148 0.00221
Ge14 -0.00060 0.00067 -0.00111
Ge15 0.00014 -0.00082 0.00114
Ge16 0.00009 0.00069 -0.00053
Ba1 0.00066 -0.00009 -0.00345
Ba2 0.00314 -0.00037 -0.00140

Ge5 moved by 0.01500 0.00000 0.00000
Ti1 -0.00005 0.00190 -0.00117
Ti2 -0.00366 0.00108 -0.00255
Ti3 0.05068 0.00005 -0.01857
Ti4 -0.00051 -0.00159 -0.00038
Ti5 -0.00001 0.00179 -0.00027
Ti6 0.00695 0.00105 -0.00401
Ti7 0.05251 0.00077 0.00846
Ti8 0.00103 -0.00161 -0.00016
Ge1 0.00042 -0.00116 0.00032
Ge2 -0.00046 -0.00010 0.00116
Ge3 0.00359 -0.00024 0.01796
Ge4 -0.00159 0.00051 -0.00111
Ge5 -0.12729 -0.00079 -0.00877
Ge6 -0.00023 0.00030 0.00074
Ge7 -0.00028 -0.00064 0.00050
Ge8 0.00008 0.00066 -0.00001
Ge9 -0.00055 -0.00117 0.00044
Ge10 -0.00071 -0.00049 0.00120
Ge11 -0.00052 -0.00024 0.00721
Ge12 0.00195 0.00051 -0.00094
Ge13 0.01613 -0.00076 0.00196
Ge14 -0.00001 0.00066 0.00145
Ge15 0.00005 -0.00080 0.00119
Ge16 0.00001 0.00067 -0.00028
Ba1 0.00083 -0.00026 -0.00435
Ba2 0.00163 -0.00013 -0.00005

Ge5 moved by -0.01500 0.00000 0.00000
Ti1 0.00005 0.00194 -0.00138
Ti2 0.00545 0.00104 0.00018
Ti3 -0.05221 0.00004 0.01589
Ti4 -0.00028 -0.00161 0.00043
Ti5 0.00000 0.00182 0.00079
Ti6 -0.00864 0.00107 0.00210
Ti7 -0.05072 0.00077 -0.00587
Ti8 -0.00023 -0.00160 0.00026
Ge1 0.00013 -0.00117 0.00033
Ge2 0.00050 -0.00011 -0.00024
Ge3 -0.00109 -0.00022 -0.01379
Ge4 -0.00174 0.00050 -0.00083
Ge5 0.12734 -0.00077 0.00597
Ge6 0.00022 0.00032 0.00057
Ge7 0.00027 -0.00065 0.00103
Ge8 -0.00026 0.00067 -0.00038
Ge9 0.00000 -0.00116 0.00021
Ge10 0.00067 -0.00050 -0.00110
Ge11 -0.00175 -0.00022 -0.00324
Ge12 0.00137 0.00050 -0.00101
Ge13 -0.01682 -0.00080 -0.00375
Ge14 0.00001 0.00065 -0.00117
Ge15 -0.00004 -0.00079 0.00098
Ge16 0.00017 0.00066 -0.00013
Ba1 -0.00082 -0.00026 -0.00391
Ba2 -0.00160 -0.00014 0.00804

Ge6 moved by 0.00556 0.00141 0.01386
Ti1 0.00020 0.00193 -0.00389
Ti2 0.00046 0.00156 0.00403
Ti3 0.00074 0.00005 -0.00377
Ti4 0.02400 0.00340 0.00756
Ti5 0.00003 0.00189 -0.00006
Ti6 0.00636 0.00157 0.00954
Ti7 0.00071 0.00072 0.00387
Ti8 0.01600 0.00325 -0.00172
Ge1 -0.00029 -0.00116 0.00087
Ge2 -0.00300 0.00519 0.05963
Ge3 0.00027 -0.00024 0.00228
Ge4 -0.00189 0.00052 -0.00091
Ge5 0.00033 -0.00074 -0.00026
Ge6 -0.05220 -0.01651 -0.10042
Ge7 -0.00081 -0.00006 0.01509
Ge8 0.00608 0.00066 0.01076
Ge9 0.00031 -0.00116 0.00092
Ge10 -0.00099 -0.00049 -0.00286
Ge11 -0.00064 -0.00025 0.00219
Ge12 0.00206 0.00052 -0.00089
Ge13 -0.00049 -0.00074 -0.00001
Ge14 0.00673 0.00083 -0.00637
Ge15 0.00110 -0.00099 0.00034
Ge16 -0.00503 0.00066 0.00443
Ba1 -0.00002 -0.00025 -0.00419
Ba2 -0.00004 -0.00017 0.00381

Ge6 moved by -0.00556 -0.00141 -0.01386
Ti1 -0.00020 0.00192 0.00135
Ti2 0.00134 0.00055 -0.00619
Ti3 -0.00075 0.00002 0.00024
Ti4 -0.02412 -0.00630 -0.00769
Ti5 -0.00003 0.00173 0.00057
Ti6 -0.00865 0.00054 -0.01240
Ti7 -0.00074 0.00082 -0.00186
Ti8 -0.01478 -0.00646 0.00180
Ge1 0.00084 -0.00118 -0.00021
Ge2 0.00335 -0.00597 -0.06022
Ge3 0.00179 -0.00021 0.00169
Ge4 -0.00144 0.00050 -0.00104
Ge5 0.00034 -0.00082 -0.00150
Ge6 0.05121 0.01742 0.10422
Ge7 0.00071 -0.00121 -0.01327
Ge8 -0.00608 0.00066 -0.01092
Ge9 -0.00086 -0.00117 -0.00028
Ge10 0.00097 -0.00050 0.00294
Ge11 -0.00141 -0.00021 0.00177
Ge12 0.00128 0.00050 -0.00105
Ge13 -0.00016 -0.00082 -0.00177
Ge14 -0.00671 0.00048 0.00659
Ge15 -0.00109 -0.00060 0.00177
Ge16 0.00514 0.00067 -0.00478
Ba1 0.00002 -0.00027 -0.00409
Ba2 0.00004 -0.00011 0.00429

Ge7 moved by 0.00556 0.00141 0.01386
Ti1 0.00427 0.00426 0.03887
Ti2 -0.00026 0.00115 0.00016
Ti3 0.00022 0.00006 -0.00270
Ti4 -0.00683 -0.00093 0.01285
Ti5 0.00091 0.00129 0.00192
Ti6 0.00004 0.00115 0.00111
Ti7 0.00047 0.00077 0.00160
Ti8 0.01159 -0.00095 0.01631
Ge1 0.00674 -0.00092 0.00738
Ge2 0.00010 -0.00014 0.00093
Ge3 0.00093 -0.00029 0.00227
Ge4 -0.00147 0.00039 0.00020
Ge5 0.00000 -0.00077 -0.00109
Ge6 -0.00075 0.00089 0.01475
Ge7 -0.05553 -0.01344 -0.09363
Ge8 0.01559 0.00455 -0.00499
Ge9 -0.00600 -0.00091 0.00375
Ge10 0.00023 -0.00042 0.00142
Ge11 -0.00092 -0.00028 0.00222
Ge12 0.00193 0.00041 -0.00058
Ge13 -0.00020 -0.00076 -0.00114
Ge14 0.00090 0.00042 -0.00002
Ge15 0.01195 0.00045 0.00512
Ge16 0.01589 0.00436 -0.00611
Ba1 0.00028 -0.00025 -0.00439
Ba2 -0.00009 -0.00011 0.00377

Ge7 moved by -0.00556 -0.00141 -0.01386
Ti1 -0.00440 -0.00016 -0.03948
Ti2 0.00196 0.00097 -0.00214
Ti3 -0.00022 0.00002 -0.00066
Ti4 0.00650 -0.00226 -0.01288
Ti5 -0.00087 0.00233 -0.00106
Ti6 -0.00171 0.00097 -0.00305
Ti7 -0.00048 0.00077 0.00036
Ti8 -0.01218 -0.00225 -0.01765
Ge1 -0.00605 -0.00140 -0.00664
Ge2 -0.00010 -0.00007 -0.00010
Ge3 0.00113 -0.00017 0.00169
Ge4 -0.00188 0.00062 -0.00215
Ge5 0.00068 -0.00079 -0.00067
Ge6 0.00077 -0.00030 -0.01361
Ge7 0.05641 0.01197 0.09497
Ge8 -0.01595 -0.00306 0.00420
Ge9 0.00538 -0.00140 -0.00317
Ge10 -0.00024 -0.00056 -0.00130
Ge11 -0.00114 -0.00018 0.00174
Ge12 0.00141 0.00060 -0.00139
Ge13 -0.00048 -0.00080 -0.00061
Ge14 -0.00095 0.00089 0.00028
Ge15 -0.01199 -0.00202 -0.00331
Ge16 -0.01541 -0.00327 0.00607
Ba1 -0.00027 -0.00026 -0.00386
Ba2 0.00009 -0.00016 0.00438

Ge8 moved by 0.00000 0.00152 0.01492
Ti1 -0.01316 0.00256 0.01987
Ti2 0.00090 0.00120 -0.00398
Ti3 0.00009 -0.00001 -0.00096
Ti4 -0.00014 0.00037 0.03577
Ti5 0.01882 0.00251 0.02746
Ti6 -0.00100 0.00116 0.00009
Ti7 -0.00021 0.00072 0.00133
Ti8 -0.00106 -0.00222 -0.00059
Ge1 0.00048 -0.00098 0.01139
Ge2 0.00166 -0.00017 0.00222
Ge3 0.00094 -0.00018 0.00185
Ge4 -0.00211 0.00072 0.00065
Ge5 0.00053 -0.00081 -0.00067
Ge6 0.00830 0.00029 0.00893
Ge7 0.00231 0.00345 -0.00500
Ge8 -0.00562 -0.01190 -0.10797
Ge9 0.00053 -0.00153 0.00047
Ge10 -0.00134 -0.00054 0.00160
Ge11 -0.00106 -0.00019 0.00185
Ge12 0.00115 0.00050 -0.00182
Ge13 -0.00026 -0.00077 -0.00055
Ge14 -0.00641 0.00072 0.00684
Ge15 -0.00339 0.00327 -0.00352
Ge16 0.00031 0.00220 0.00526
Ba1 -0.00009 -0.00022 -0.00403
Ba2 -0.00016 -0.00016 0.00344

Ge8 moved by 0.00000 -0.00152 -0.01492
Ti1 0.01205 0.00125 -0.02120
Ti2 0.00080 0.00092 0.00197
Ti3 -0.00012 0.00010 -0.00238
Ti4 -0.00064 -0.00384 -0.03782
Ti5 -0.01760 0.00107 -0.02562
Ti6 -0.00069 0.00095 -0.00211
Ti7 0.00022 0.00083 0.00063
Ti8 0.00182 -0.00099 0.00062
Ge1 0.00009 -0.00133 -0.01069
Ge2 -0.00163 -0.00004 -0.00133
Ge3 0.00113 -0.00028 0.00211
Ge4 -0.00119 0.00030 -0.00256
Ge5 0.00016 -0.00074 -0.00110
Ge6 -0.00844 0.00032 -0.00771
Ge7 -0.00171 -0.00469 0.00649
Ge8 0.00527 0.01348 0.10750
Ge9 -0.00108 -0.00080 0.00011
Ge10 0.00132 -0.00044 -0.00156
Ge11 -0.00101 -0.00027 0.00212
Ge12 0.00218 0.00051 -0.00017
Ge13 -0.00041 -0.00079 -0.00120
Ge14 0.00653 0.00058 -0.00661
Ge15 0.00282 -0.00482 0.00568
Ge16 -0.00012 -0.00089 -0.00567
Ba1 0.00008 -0.00029 -0.00423
Ba2 0.00016 -0.00011 0.00470

Ge8 moved by 0.01500 0.00000 0.00000
Ti1 0.00958 0.00193 -0.01046
Ti2 0.00158 0.00107 -0.00116
Ti3 -0.00001 0.00005 -0.00143
Ti4 0.00951 -0.00162 -0.00007
Ti5 0.01420 0.00179 0.01469
Ti6 -0.00051 0.00105 -0.00065
Ti7 -0.00028 0.00077 0.00102
Ti8 0.00268 -0.00159 0.00140
Ge1 -0.00292 -0.00117 0.00008
Ge2 0.00027 -0.00010 0.00093
Ge3 0.00128 -0.00022 0.00162
Ge4 -0.00030 0.00053 -0.00132
Ge5 0.00051 -0.00077 -0.00087
Ge6 0.00133 0.00030 0.00665
Ge7 0.04150 -0.00065 0.00075
Ge8 -0.15939 0.00068 -0.00639
Ge9 0.00208 -0.00117 0.00046
Ge10 0.00036 -0.00049 -0.00118
Ge11 -0.00102 -0.00022 0.00175
Ge12 0.00323 0.00049 0.00063
Ge13 -0.00042 -0.00079 -0.00088
Ge14 0.00052 0.00065 -0.00496
Ge15 0.04068 -0.00081 0.00042
Ge16 0.03576 0.00067 -0.00048
Ba1 -0.00014 -0.00025 -0.00470
Ba2 -0.00008 -0.00014 0.00413

Ge8 moved by -0.01500 0.00000 0.00000
Ti1 -0.01010 0.00191 0.00870
Ti2 0.00011 0.00105 -0.00079
Ti3 0.00000 0.00004 -0.00192
Ti4 -0.01028 -0.00159 0.00067
Ti5 -0.01354 0.00182 -0.01325
Ti6 -0.00118 0.00107 -0.00137
Ti7 0.00028 0.00077 0.00095
Ti8 -0.00189 -0.00162 -0.00124
Ge1 0.00349 -0.00116 0.00043
Ge2 -0.00027 -0.00011 -0.00005
Ge3 0.00079 -0.00023 0.00234
Ge4 -0.00306 0.00049 -0.00065
Ge5 0.00018 -0.00079 -0.00090
Ge6 -0.00136 0.00032 -0.00544
Ge7 -0.04330 -0.00063 0.00062
Ge8 0.15909 0.00065 0.00456
Ge9 -0.00264 -0.00117 0.00019
Ge10 -0.00035 -0.00050 0.00121
Ge11 -0.00106 -0.00023 0.00221
Ge12 0.00010 0.00053 -0.00264
Ge13 -0.00027 -0.00077 -0.00088
Ge14 -0.00051 0.00065 0.00519
Ge15 -0.03888 -0.00078 0.00160
Ge16 -0.03557 0.00066 -0.00006
Ba1 0.00014 -0.00026 -0.00355
Ba2 0.00008 -0.00013 0.00402

Ge10 moved by 0.00556 0.00141 0.01386
Ti1 -0.00008 0.00194 -0.00308
Ti2 0.02696 0.00634 0.00633
Ti3 0.00225 0.00046 0.00262
Ti4 -0.00240 -0.00171 0.00669
Ti5 -0.00001 0.00184 -0.00197
Ti6 0.01322 0.00652 -0.00331
Ti7 0.00052 0.00117 0.06984
Ti8 0.00365 -0.00169 0.00806
Ge1 -0.00004 -0.00120 0.00074
Ge2 0.00944 0.00004 -0.00757
Ge3 0.00270 -0.00022 0.00238
Ge4 -0.00222 0.00051 -0.00101
Ge5 0.00114 -0.00085 -0.00044
Ge6 -0.00098 0.00034 -0.00226
Ge7 0.00022 -0.00060 0.00212
Ge8 -0.00106 0.00065 0.00077
Ge9 0.00007 -0.00119 0.00072
Ge10 -0.05018 -0.01662 -0.13712
Ge11 -0.00245 -0.00022 0.00231
Ge12 0.00231 0.00050 -0.00095
Ge13 -0.00163 -0.00085 -0.00138
Ge14 -0.00279 0.00539 0.05320
Ge15 0.00003 -0.00083 0.00117
Ge16 0.00131 0.00065 0.00176
Ba1 0.00000 -0.00023 -0.00402
Ba2 0.00002 -0.00013 0.00436

Ge10 moved by -0.00556 -0.00141 -0.01386
Ti1 0.00007 0.00190 0.00056
Ti2 -0.02573 -0.00449 -0.00810
Ti3 -0.00235 -0.00039 -0.00597
Ti4 0.00163 -0.00151 -0.00648
Ti5 0.00001 0.00177 0.00248
Ti6 -0.01517 -0.00431 0.00134
Ti7 -0.00036 0.00040 -0.07152
Ti8 -0.00245 -0.00152 -0.00731
Ge1 0.00059 -0.00113 -0.00010
Ge2 -0.00947 -0.00025 0.00844
Ge3 -0.00074 -0.00024 0.00159
Ge4 -0.00110 0.00051 -0.00094
Ge5 -0.00047 -0.00070 -0.00128
Ge6 0.00097 0.00028 0.00354
Ge7 -0.00025 -0.00068 -0.00060
Ge8 0.00089 0.00069 -0.00117
Ge9 -0.00062 -0.00114 -0.00009
Ge10 0.05063 0.01528 0.13832
Ge11 0.00047 -0.00024 0.00169
Ge12 0.00101 0.00051 -0.00099
Ge13 0.00101 -0.00070 -0.00029
Ge14 0.00261 -0.00356 -0.05154
Ge15 -0.00001 -0.00075 0.00105
Ge16 -0.00116 0.00069 -0.00215
Ba1 0.00000 -0.00028 -0.00424
Ba2 -0.00002 -0.00014 0.00373

Ge14 moved by 0.00556 0.00141 0.01386
Ti1 -0.00002 0.00200 -0.00150
Ti2 0.01303 0.00172 0.01239
Ti3 0.00068 -0.00007 0.00348
Ti4 0.01364 0.00261 -0.00013
Ti5 0.00009 0.00186 -0.00291
Ti6 -0.00383 0.00171 0.00519
Ti7 0.00043 0.00065 -0.00296
Ti8 0.02427 0.00274 0.01041
Ge1 0.00050 -0.00117 0.00072
Ge2 -0.00079 -0.00005 -0.00229
Ge3 0.00186 -0.00018 0.00148
Ge4 -0.00186 0.00051 -0.00074
Ge5 0.00158 -0.00079 0.00053
Ge6 0.00675 0.00048 -0.00589
Ge7 0.00094 -0.00090 0.00058
Ge8 -0.00463 0.00074 0.00366
Ge9 -0.00033 -0.00117 0.00061
Ge10 -0.00254 0.00373 0.05170
Ge11 -0.00176 -0.00018 0.00168
Ge12 0.00176 0.00051 -0.00065
Ge13 -0.00157 -0.00079 0.00008
Ge14 -0.05274 -0.01398 -0.09931
Ge15 -0.00040 -0.00029 0.01498
Ge16 0.00505 0.00074 0.00857
Ba1 0.00003 -0.00028 -0.00430
Ba2 -0.00014 -0.00018 0.00458

Ge14 moved by -0.00556 -0.00141 -0.01386
Ti1 0.00003 0.00184 -0.00108
Ti2 -0.01212 0.00038 -0.01545
Ti3 -0.00072 0.00016 -0.00679
Ti4 -0.01406 -0.00579 0.00021
Ti5 -0.00008 0.00176 0.00341
Ti6 0.00229 0.00040 -0.00740
Ti7 -0.00044 0.00088 0.00481
Ti8 -0.02279 -0.00563 -0.01043
Ge1 0.00006 -0.00116 -0.00007
Ge2 0.00077 -0.00016 0.00323
Ge3 0.00019 -0.00028 0.00246
Ge4 -0.00146 0.00051 -0.00119
Ge5 -0.00084 -0.00077 -0.00230
Ge6 -0.00669 0.00013 0.00707
Ge7 -0.00092 -0.00039 0.00089
Ge8 0.00437 0.00059 -0.00401
Ge9 -0.00022 -0.00116 0.00006
Ge10 0.00286 -0.00518 -0.05305
Ge11 -0.00030 -0.00028 0.00227
Ge12 0.00156 0.00050 -0.00129
Ge13 0.00087 -0.00077 -0.00183
Ge14 0.05196 0.01544 0.10219
Ge15 0.00031 -0.00128 -0.01255
Ge16 -0.00471 0.00058 -0.00875
Ba1 -0.00003 -0.00024 -0.00398
Ba2 0.00014 -0.00009 0.00354

Ge15 moved by 0.00556 0.00141 0.01386
Ti1 0.00125 0.00131 -0.00083
Ti2 0.00071 0.00111 0.00063
Ti3 0.00020 0.00013 -0.00078
Ti4 0.01320 -0.00097 0.02020
Ti5 0.00474 0.00488 0.03758
Ti6 -0.00114 0.00112 -0.00014
Ti7 0.00013 0.00080 0.00036
Ti8 -0.00704 -0.00098 0.01417
Ge1 -0.00484 -0.00099 0.00462
Ge2 0.00043 0.00001 0.00178
Ge3 0.00094 -0.00028 0.00197
Ge4 -0.00343 0.00043 0.00082
Ge5 0.00047 -0.00079 -0.00098
Ge6 0.00107 0.00009 -0.00005
Ge7 0.01196 0.00060 0.00482
Ge8 0.01424 0.00436 -0.00547
Ge9 0.00597 -0.00102 0.00789
Ge10 0.00002 -0.00051 0.00006
Ge11 -0.00090 -0.00029 0.00216
Ge12 0.00232 0.00045 0.00094
Ge13 -0.00043 -0.00077 -0.00087
Ge14 -0.00034 0.00117 0.01387
Ge15 -0.05497 -0.01409 -0.09781
Ge16 0.01533 0.00457 -0.00352
Ba1 0.00004 -0.00022 -0.00477
Ba2 0.00009 -0.00011 0.00329

Ge15 moved by -0.00556 -0.00141 -0.01386
Ti1 -0.00118 0.00253 -0.00143
Ti2 0.00101 0.00101 -0.00261
Ti3 -0.00022 -0.00004 -0.00260
Ti4 -0.01557 -0.00223 -0.02175
Ti5 -0.00486 -0.00096 -0.03521
Ti6 -0.00054 0.00100 -0.00185
Ti7 -0.00013 0.00075 0.00160
Ti8 0.00837 -0.00221 -0.01422
Ge1 0.00524 -0.00133 -0.00405
Ge2 -0.00046 -0.00022 -0.00080
Ge3 0.00113 -0.00018 0.00201
Ge4 0.00009 0.00058 -0.00281
Ge5 0.00024 -0.00077 -0.00078
Ge6 -0.00112 0.00052 0.00138
Ge7 -0.01198 -0.00187 -0.00360
Ge8 -0.01416 -0.00325 0.00539
Ge9 -0.00633 -0.00131 -0.00716
Ge10 -0.00001 -0.00048 -0.00005
Ge11 -0.00117 -0.00017 0.00181
Ge12 0.00102 0.00056 -0.00291
Ge13 -0.00026 -0.00079 -0.00089
Ge14 0.00036 0.00013 -0.01365
Ge15 0.05592 0.01222 0.10008
Ge16 -0.01525 -0.00306 0.00271
Ba1 -0.00004 -0.00029 -0.00350
Ba2 -0.00009 -0.00016 0.00483

Ba1 moved by 0.00556 0.00141 0.01386
Ti1 -0.00069 0.00186 -0.00095
Ti2 0.00070 0.00098 -0.00119
Ti3 -0.00018 0.00016 -0.00020
Ti4 -0.00024 -0.00161 0.00023
Ti5 0.00102 0.00205 0.00681
Ti6 -0.00064 0.00097 -0.00132
Ti7 -0.00040 0.00078 -0.00208
Ti8 0.00019 -0.00161 0.00038
Ge1 -0.00428 -0.00101 0.00425
Ge2 0.00003 -0.00010 0.00044
Ge3 0.01058 0.00018 0.01397
Ge4 -0.00382 0.00168 0.00325
Ge5 0.00046 -0.00093 -0.00176
Ge6 -0.00002 0.00032 0.00061
Ge7 0.00027 -0.00062 0.00050
Ge8 -0.00066 0.00067 -0.00014
Ge9 0.00665 -0.00102 0.00707
Ge10 0.00000 -0.00047 0.00015
Ge11 -0.00936 0.00018 0.01009
Ge12 0.02103 0.00164 0.01480
Ge13 0.00016 -0.00094 -0.00125
Ge14 0.00003 0.00064 -0.00001
Ge15 0.00003 -0.00080 0.00045
Ge16 0.00056 0.00067 -0.00009
Ba1 -0.02928 -0.00331 -0.06073
Ba2 0.00786 -0.00035 0.00669

Ba1 moved by -0.00556 -0.00141 -0.01386
Ti1 0.00067 0.00197 -0.00169
Ti2 0.00098 0.00114 -0.00079
Ti3 0.00017 -0.00008 -0.00313
Ti4 -0.00055 -0.00159 -0.00016
Ti5 -0.00107 0.00155 -0.00647
Ti6 -0.00104 0.00114 -0.00066
Ti7 0.00040 0.00077 0.00407
Ti8 0.00060 -0.00160 -0.00030
Ge1 0.00489 -0.00133 -0.00364
Ge2 -0.00002 -0.00011 0.00047
Ge3 -0.00814 -0.00059 -0.00944
Ge4 0.00044 -0.00068 -0.00519
Ge5 0.00026 -0.00064 -0.00006
Ge6 0.00002 0.00030 0.00070
Ge7 -0.00028 -0.00066 0.00104
Ge8 0.00051 0.00066 -0.00027
Ge9 -0.00752 -0.00131 -0.00681
Ge10 0.00000 -0.00051 -0.00007
Ge11 0.00703 -0.00060 -0.00596
Ge12 -0.01838 -0.00071 -0.01712
Ge13 -0.00086 -0.00063 -0.00052
Ge14 -0.00003 0.00067 0.00031
Ge15 -0.00004 -0.00079 0.00171
Ge16 -0.00041 0.00067 -0.00034
Ba1 0.03006 0.00287 0.05293
Ba2 -0.00773 0.00008 0.00137

Ba2 moved by 0.00556 0.00141 0.01386
Ti1 -0.00010 0.00193 -0.00292
Ti2 -0.00040 0.00121 -0.00105
Ti3 0.00184 0.00028 0.00412
Ti4 -0.00022 -0.00160 0.00003
Ti5 -0.00020 0.00197 0.00236
Ti6 0.00054 0.00122 -0.00124
Ti7 0.00100 0.00098 0.00045
Ti8 0.00042 -0.00159 -0.00025
Ge1 -0.00023 -0.00138 -0.00026
Ge2 -0.00005 -0.00009 0.00124
Ge3 -0.00213 0.00101 0.00847
Ge4 0.00650 0.00104 0.00975
Ge5 -0.00284 -0.00058 0.00296
Ge6 -0.00004 0.00028 0.00041
Ge7 -0.00009 -0.00061 0.00046
Ge8 -0.00007 0.00062 -0.00085
Ge9 0.00100 -0.00139 -0.00017
Ge10 0.00002 -0.00045 0.00035
Ge11 0.02115 0.00103 0.02084
Ge12 -0.00590 0.00105 0.00653
Ge13 0.00411 -0.00058 0.00538
Ge14 -0.00014 0.00059 0.00067
Ge15 0.00009 -0.00081 0.00032
Ge16 0.00001 0.00062 -0.00073
Ba1 0.00772 -0.00045 -0.00148
Ba2 -0.03200 -0.00429 -0.05544

Ba2 moved by -0.00556 -0.00141 -0.01386
Ti1 0.00010 0.00192 0.00044
Ti2 0.00206 0.00091 -0.00094
Ti3 -0.00176 -0.00019 -0.00728
Ti4 -0.00057 -0.00161 0.00007
Ti5 0.00021 0.00163 -0.00188
Ti6 -0.00219 0.00091 -0.00074
Ti7 -0.00094 0.00058 0.00176
Ti8 0.00038 -0.00162 0.00035
Ge1 0.00077 -0.00095 0.00093
Ge2 0.00005 -0.00012 -0.00034
Ge3 0.00417 -0.00144 -0.00453
Ge4 -0.01019 -0.00008 -0.01223
Ge5 0.00344 -0.00097 -0.00464
Ge6 0.00004 0.00034 0.00090
Ge7 0.00009 -0.00067 0.00107
Ge8 -0.00011 0.00071 0.00044
Ge9 -0.00157 -0.00093 0.00083
Ge10 -0.00002 -0.00053 -0.00027
Ge11 -0.02241 -0.00139 -0.01646
Ge12 0.00950 -0.00007 -0.00865
Ge13 -0.00457 -0.00098 -0.00675
Ge14 0.00014 0.00072 -0.00038
Ge15 -0.00009 -0.00078 0.00185
Ge16 0.00017 0.00072 0.00031
Ba1 -0.00786 -0.00005 -0.00679
Ba2 0.03119 0.00392 0.06289
```

### The stretched cell

Its vectors, as rows in Å, are:

```
 0.0000  -3.6785   0.0000
 7.2680   0.0000   0.0000
 0.0000   1.8393  18.1654
```

It returned this stress in GPa, positive in tension:

```
1.0463  0.0000  0.0000
0.0000  1.0478  0.0021
0.0000  0.0021  1.0534
```

So its pressure is -1.0437 GPa from the relaxed cell's -0.0054, at a volume +1.20% from it. The largest force left on an atom is 4.5 meV/Å. Its displaced cells returned these forces in eV/Å, with the shifts in Å:

```
at rest
Ti1 0.00000 0.00178 -0.00027
Ti2 0.00073 0.00090 0.00090
Ti3 0.00000 0.00010 -0.00295
Ti4 0.00051 -0.00142 0.00068
Ti5 0.00000 0.00161 0.00073
Ti6 -0.00073 0.00090 0.00090
Ti7 0.00000 0.00078 0.00025
Ti8 -0.00051 -0.00142 0.00068
Ge1 0.00028 -0.00111 0.00050
Ge2 0.00000 0.00002 -0.00064
Ge3 -0.00003 -0.00021 0.00087
Ge4 -0.00094 0.00042 -0.00192
Ge5 0.00018 -0.00075 0.00027
Ge6 0.00000 0.00026 -0.00045
Ge7 0.00000 -0.00045 0.00107
Ge8 0.00041 0.00049 -0.00031
Ge9 -0.00028 -0.00111 0.00050
Ge10 0.00000 -0.00040 -0.00057
Ge11 0.00003 -0.00021 0.00087
Ge12 0.00094 0.00042 -0.00192
Ge13 -0.00018 -0.00075 0.00027
Ge14 0.00000 0.00056 -0.00128
Ge15 0.00000 -0.00064 0.00018
Ge16 -0.00041 0.00049 -0.00031
Ba1 0.00000 -0.00020 -0.00254
Ba2 0.00000 -0.00003 0.00448

Ti1 moved by 0.00555 0.00140 0.01387
Ti1 -0.04234 -0.00593 -0.10767
Ti2 0.00046 0.00088 0.00091
Ti3 0.00005 0.00008 -0.00242
Ti4 -0.00162 -0.00133 0.00889
Ti5 0.00233 0.00247 -0.00301
Ti6 -0.00027 0.00086 0.00135
Ti7 -0.00005 0.00083 0.00088
Ti8 0.00514 -0.00130 0.01261
Ge1 0.02185 0.00094 0.00634
Ge2 0.00001 0.00002 -0.00323
Ge3 0.00050 -0.00015 0.00145
Ge4 -0.00750 0.00050 0.00837
Ge5 0.00025 -0.00076 0.00006
Ge6 0.00020 0.00028 -0.00284
Ge7 0.00429 0.00147 0.03756
Ge8 -0.00430 0.00105 0.01345
Ge9 0.00732 0.00082 0.00529
Ge10 -0.00007 -0.00040 -0.00231
Ge11 -0.00036 -0.00015 0.00121
Ge12 0.00345 0.00049 0.00177
Ge13 -0.00027 -0.00077 -0.00005
Ge14 -0.00002 0.00063 -0.00140
Ge15 0.00116 -0.00118 0.00027
Ge16 0.01060 0.00104 0.02172
Ba1 -0.00069 -0.00030 -0.00217
Ba2 -0.00010 -0.00010 0.00296

Ti1 moved by -0.00555 -0.00140 -0.01387
Ti1 0.04282 0.00955 0.11111
Ti2 0.00101 0.00093 0.00086
Ti3 -0.00003 0.00011 -0.00342
Ti4 0.00261 -0.00153 -0.00759
Ti5 -0.00236 0.00070 0.00475
Ti6 -0.00118 0.00093 0.00043
Ti7 0.00005 0.00072 -0.00039
Ti8 -0.00632 -0.00153 -0.01147
Ge1 -0.02055 -0.00292 -0.00541
Ge2 -0.00002 0.00001 0.00197
Ge3 -0.00057 -0.00028 0.00031
Ge4 0.00546 0.00033 -0.01198
Ge5 0.00010 -0.00073 0.00047
Ge6 -0.00022 0.00024 0.00197
Ge7 -0.00414 -0.00262 -0.03730
Ge8 0.00540 -0.00007 -0.01446
Ge9 -0.00778 -0.00302 -0.00432
Ge10 0.00007 -0.00039 0.00120
Ge11 0.00043 -0.00027 0.00055
Ge12 -0.00151 0.00034 -0.00567
Ge13 -0.00008 -0.00072 0.00059
Ge14 0.00003 0.00047 -0.00113
Ge15 -0.00117 -0.00010 -0.00009
Ge16 -0.01284 -0.00007 -0.02408
Ba1 0.00071 -0.00009 -0.00287
Ba2 0.00009 0.00004 0.00594

Ti2 moved by 0.00000 0.00151 0.01492
Ti1 -0.00059 0.00176 -0.00001
Ti2 0.00012 -0.01110 -0.11470
Ti3 0.00245 -0.00004 0.00130
Ti4 -0.00017 -0.00130 0.00941
Ti5 0.00088 0.00162 0.00064
Ti6 -0.00128 0.00026 0.00943
Ti7 -0.00281 0.00098 0.00039
Ti8 0.00049 -0.00205 0.00694
Ge1 0.00050 -0.00112 0.00038
Ge2 -0.01392 0.00534 0.00414
Ge3 -0.00187 -0.00058 -0.00121
Ge4 -0.00080 0.00039 -0.00169
Ge5 -0.00099 -0.00013 0.05936
Ge6 -0.00774 0.00081 0.00786
Ge7 -0.00124 -0.00034 0.00280
Ge8 0.00026 0.00058 -0.00313
Ge9 -0.00041 -0.00104 0.00001
Ge10 0.01168 0.00508 0.00207
Ge11 0.00172 -0.00027 0.00244
Ge12 0.00041 0.00042 -0.00125
Ge13 0.00283 -0.00042 0.00197
Ge14 0.00989 0.00127 0.00916
Ge15 0.00102 -0.00057 0.00150
Ge16 -0.00074 0.00057 0.00075
Ba1 0.00015 -0.00027 -0.00275
Ba2 0.00019 0.00015 0.00423

Ti2 moved by 0.00000 -0.00151 -0.01492
Ti1 0.00059 0.00180 -0.00053
Ti2 0.00144 0.01260 0.11948
Ti3 -0.00245 0.00021 -0.00745
Ti4 0.00122 -0.00151 -0.00765
Ti5 -0.00089 0.00160 0.00084
Ti6 -0.00019 0.00149 -0.00764
Ti7 0.00291 0.00057 -0.00009
Ti8 -0.00149 -0.00077 -0.00541
Ge1 0.00006 -0.00110 0.00060
Ge2 0.01389 -0.00512 -0.00550
Ge3 0.00178 0.00016 0.00270
Ge4 -0.00108 0.00044 -0.00216
Ge5 0.00135 -0.00133 -0.06245
Ge6 0.00723 -0.00029 -0.00828
Ge7 0.00114 -0.00056 -0.00065
Ge8 0.00057 0.00040 0.00251
Ge9 -0.00013 -0.00117 0.00097
Ge10 -0.01185 -0.00574 -0.00336
Ge11 -0.00166 -0.00015 -0.00074
Ge12 0.00146 0.00040 -0.00259
Ge13 -0.00322 -0.00109 -0.00142
Ge14 -0.00927 -0.00015 -0.01109
Ge15 -0.00097 -0.00073 -0.00114
Ge16 -0.00005 0.00041 -0.00133
Ba1 -0.00014 -0.00013 -0.00230
Ba2 -0.00023 -0.00021 0.00471

Ti2 moved by 0.01500 0.00000 0.00000
Ti1 0.00025 0.00178 -0.00069
Ti2 -0.14164 0.00089 -0.00091
Ti3 -0.00018 0.00009 -0.00409
Ti4 0.00009 -0.00142 0.00184
Ti5 0.00045 0.00162 0.00204
Ti6 0.00766 0.00088 0.00154
Ti7 -0.00084 0.00080 0.00175
Ti8 0.00435 -0.00140 0.00045
Ge1 0.00009 -0.00112 0.00037
Ge2 0.04813 0.00002 -0.01013
Ge3 0.00170 -0.00023 -0.00024
Ge4 -0.00114 0.00041 -0.00197
Ge5 -0.00370 -0.00075 0.00118
Ge6 0.00903 0.00026 -0.00459
Ge7 -0.00032 -0.00044 0.00000
Ge8 0.00115 0.00049 -0.00023
Ge9 -0.00028 -0.00112 0.00032
Ge10 0.05219 -0.00039 0.00524
Ge11 0.00207 -0.00021 0.00216
Ge12 0.00114 0.00041 -0.00218
Ge13 0.00768 -0.00074 0.00079
Ge14 0.01249 0.00055 0.00674
Ge15 -0.00056 -0.00065 0.00027
Ge16 -0.00006 0.00048 -0.00017
Ba1 0.00009 -0.00019 -0.00266
Ba2 0.00017 -0.00002 0.00318

Ti2 moved by -0.01500 0.00000 0.00000
Ti1 -0.00024 0.00178 0.00010
Ti2 0.14295 0.00089 0.00042
Ti3 -0.00023 0.00011 -0.00175
Ti4 0.00087 -0.00143 -0.00078
Ti5 -0.00046 0.00160 -0.00058
Ti6 -0.00919 0.00091 0.00044
Ti7 0.00107 0.00076 -0.00120
Ti8 -0.00534 -0.00142 0.00098
Ge1 0.00046 -0.00110 0.00063
Ge2 -0.05019 0.00002 0.00950
Ge3 -0.00172 -0.00020 0.00200
Ge4 -0.00075 0.00042 -0.00186
Ge5 0.00411 -0.00075 -0.00015
Ge6 -0.00935 0.00027 0.00378
Ge7 0.00030 -0.00046 0.00212
Ge8 -0.00033 0.00049 -0.00035
Ge9 -0.00027 -0.00110 0.00067
Ge10 -0.04992 -0.00040 -0.00572
Ge11 -0.00193 -0.00021 -0.00035
Ge12 0.00074 0.00042 -0.00164
Ge13 -0.00804 -0.00075 -0.00007
Ge14 -0.01210 0.00056 -0.00916
Ge15 0.00056 -0.00064 0.00010
Ge16 -0.00073 0.00050 -0.00042
Ba1 -0.00009 -0.00021 -0.00240
Ba2 -0.00018 -0.00003 0.00572

Ti3 moved by 0.00555 0.00140 0.01387
Ti1 0.00003 0.00177 0.00021
Ti2 -0.00036 0.00081 0.00599
Ti3 -0.05036 -0.01056 -0.18715
Ti4 0.00348 -0.00140 0.00159
Ti5 0.00003 0.00160 0.00044
Ti6 0.00036 0.00081 0.00416
Ti7 0.00550 0.00058 0.00402
Ti8 -0.00393 -0.00139 0.00079
Ge1 0.00020 -0.00108 0.00028
Ge2 -0.00089 0.00025 0.08674
Ge3 -0.01497 0.00058 0.02080
Ge4 -0.00146 0.00041 -0.00100
Ge5 0.00326 0.00362 0.00377
Ge6 0.00072 0.00029 -0.00257
Ge7 0.00021 -0.00042 0.00009
Ge8 0.00062 0.00044 0.00031
Ge9 -0.00017 -0.00108 0.00027
Ge10 0.00237 0.00003 0.00368
Ge11 0.02019 0.00058 0.03498
Ge12 0.00133 0.00042 -0.00110
Ge13 0.03213 0.00346 0.01025
Ge14 0.00066 0.00043 0.00363
Ge15 0.00022 -0.00057 0.00105
Ge16 -0.00064 0.00043 0.00023
Ba1 -0.00016 -0.00012 -0.00124
Ba2 0.00166 0.00014 0.00977

Ti3 moved by -0.00555 -0.00140 -0.01387
Ti1 -0.00004 0.00179 -0.00079
Ti2 0.00180 0.00104 -0.00397
Ti3 0.05256 0.01102 0.17837
Ti4 -0.00242 -0.00145 -0.00019
Ti5 -0.00005 0.00162 0.00105
Ti6 -0.00182 0.00101 -0.00215
Ti7 -0.00546 0.00098 -0.00358
Ti8 0.00292 -0.00143 0.00053
Ge1 0.00035 -0.00113 0.00071
Ge2 0.00050 -0.00028 -0.08353
Ge3 0.01581 -0.00101 -0.01945
Ge4 -0.00045 0.00042 -0.00285
Ge5 -0.00291 -0.00510 -0.00321
Ge6 -0.00073 0.00025 0.00182
Ge7 -0.00021 -0.00047 0.00206
Ge8 0.00020 0.00054 -0.00091
Ge9 -0.00038 -0.00113 0.00072
Ge10 -0.00225 -0.00081 -0.00482
Ge11 -0.02162 -0.00101 -0.03497
Ge12 0.00058 0.00041 -0.00276
Ge13 -0.03377 -0.00525 -0.00973
Ge14 -0.00066 0.00067 -0.00605
Ge15 -0.00023 -0.00071 -0.00073
Ge16 -0.00014 0.00055 -0.00084
Ba1 0.00015 -0.00028 -0.00384
Ba2 -0.00171 -0.00020 -0.00089

Ti4 moved by 0.00000 0.00151 0.01492
Ti1 -0.00513 0.00190 0.01079
Ti2 0.00201 0.00104 0.00937
Ti3 0.00097 0.00014 -0.00242
Ti4 -0.00505 -0.01375 -0.12917
Ti5 0.00675 0.00178 0.01207
Ti6 -0.00048 0.00024 0.00699
Ti7 0.00195 0.00081 0.00029
Ti8 -0.00040 -0.00059 0.00290
Ge1 0.00064 -0.00099 -0.00137
Ge2 0.00257 0.00000 0.01063
Ge3 -0.00095 -0.00032 0.00106
Ge4 -0.00050 0.00039 -0.00379
Ge5 -0.00019 -0.00069 0.00066
Ge6 0.01129 0.00495 0.00272
Ge7 -0.00496 0.00030 0.01640
Ge8 -0.00009 0.00243 0.03540
Ge9 -0.00042 -0.00087 0.00044
Ge10 -0.00081 -0.00047 0.00636
Ge11 -0.00117 -0.00015 0.00010
Ge12 -0.00031 0.00046 -0.00250
Ge13 0.00009 -0.00078 0.00018
Ge14 -0.01258 0.00455 0.00397
Ge15 0.00821 0.00007 0.01792
Ge16 -0.00161 -0.00014 -0.00105
Ba1 -0.00021 -0.00024 -0.00229
Ba2 0.00039 -0.00003 0.00432

Ti4 moved by 0.00000 -0.00151 -0.01492
Ti1 0.00509 0.00166 -0.01103
Ti2 -0.00061 0.00077 -0.00768
Ti3 -0.00107 0.00006 -0.00351
Ti4 0.00617 0.01090 0.12753
Ti5 -0.00669 0.00146 -0.01025
Ti6 -0.00100 0.00153 -0.00536
Ti7 -0.00190 0.00075 0.00020
Ti8 -0.00060 -0.00219 -0.00159
Ge1 -0.00009 -0.00121 0.00226
Ge2 -0.00305 0.00004 -0.01246
Ge3 0.00091 -0.00010 0.00068
Ge4 -0.00140 0.00044 -0.00007
Ge5 0.00056 -0.00081 -0.00013
Ge6 -0.01135 -0.00458 -0.00349
Ge7 0.00421 -0.00118 -0.01355
Ge8 0.00087 -0.00121 -0.03403
Ge9 -0.00011 -0.00133 0.00050
Ge10 0.00109 -0.00032 -0.00782
Ge11 0.00121 -0.00027 0.00170
Ge12 0.00219 0.00037 -0.00136
Ge13 -0.00043 -0.00072 0.00036
Ge14 0.01276 -0.00361 -0.00642
Ge15 -0.00737 -0.00135 -0.01679
Ge16 0.00080 0.00109 0.00049
Ba1 0.00020 -0.00016 -0.00280
Ba2 -0.00039 -0.00003 0.00462

Ti4 moved by 0.01500 0.00000 0.00000
Ti1 0.00489 0.00179 -0.00453
Ti2 0.00034 0.00089 0.00035
Ti3 -0.00066 0.00011 0.00052
Ti4 -0.13881 -0.00142 -0.00469
Ti5 0.00554 0.00162 0.00577
Ti6 0.00412 0.00088 -0.00018
Ti7 -0.00175 0.00080 -0.00249
Ti8 0.00111 -0.00139 0.00051
Ge1 -0.00037 -0.00114 0.00069
Ge2 0.00243 0.00007 0.00505
Ge3 0.00019 -0.00023 0.00070
Ge4 -0.00114 0.00042 -0.00209
Ge5 0.00004 -0.00075 0.00074
Ge6 0.04846 0.00023 0.00275
Ge7 0.00585 -0.00042 -0.00790
Ge8 0.01011 0.00048 -0.00009
Ge9 -0.00022 -0.00112 0.00066
Ge10 0.00107 -0.00039 -0.00295
Ge11 -0.00070 -0.00023 0.00015
Ge12 0.00113 0.00040 -0.00232
Ge13 0.00047 -0.00077 0.00055
Ge14 0.04770 0.00055 -0.00559
Ge15 0.00823 -0.00066 0.01112
Ge16 0.00179 0.00047 0.00110
Ba1 -0.00005 -0.00017 -0.00236
Ba2 0.00024 -0.00001 0.00452

Ti4 moved by -0.01500 0.00000 0.00000
Ti1 -0.00488 0.00176 0.00396
Ti2 0.00112 0.00092 0.00174
Ti3 0.00064 0.00009 -0.00637
Ti4 0.14013 -0.00141 0.00659
Ti5 -0.00560 0.00160 -0.00425
Ti6 -0.00557 0.00091 0.00181
Ti7 0.00177 0.00075 0.00299
Ti8 -0.00203 -0.00143 0.00072
Ge1 0.00093 -0.00107 0.00030
Ge2 -0.00273 -0.00003 -0.00652
Ge3 -0.00027 -0.00020 0.00102
Ge4 -0.00074 0.00041 -0.00176
Ge5 0.00031 -0.00074 -0.00016
Ge6 -0.05035 0.00030 -0.00441
Ge7 -0.00637 -0.00048 0.01059
Ge8 -0.00934 0.00050 -0.00051
Ge9 -0.00033 -0.00109 0.00028
Ge10 -0.00089 -0.00040 0.00173
Ge11 0.00078 -0.00020 0.00159
Ge12 0.00076 0.00043 -0.00152
Ge13 -0.00081 -0.00073 0.00003
Ge14 -0.04603 0.00056 0.00229
Ge15 -0.00766 -0.00063 -0.01015
Ge16 -0.00260 0.00051 -0.00168
Ba1 0.00005 -0.00023 -0.00273
Ba2 -0.00024 -0.00005 0.00442

Ti5 moved by 0.00555 0.00140 0.01387
Ti1 0.00237 0.00270 -0.00418
Ti2 0.00211 0.00090 0.00113
Ti3 0.00004 0.00008 -0.00325
Ti4 0.00713 -0.00124 0.01341
Ti5 -0.05673 -0.01114 -0.16419
Ti6 -0.00177 0.00089 0.00047
Ti7 -0.00011 0.00076 0.00061
Ti8 -0.00310 -0.00123 0.00846
Ge1 0.00581 0.00232 0.00505
Ge2 -0.00007 -0.00005 -0.00117
Ge3 -0.00116 -0.00019 0.00186
Ge4 -0.00714 0.00084 0.01847
Ge5 -0.00028 -0.00073 -0.00028
Ge6 0.00006 0.00036 -0.00054
Ge7 0.00074 -0.00093 0.00212
Ge8 0.01517 0.00106 0.02774
Ge9 0.02587 0.00246 0.00959
Ge10 -0.00001 -0.00039 -0.00266
Ge11 0.00106 -0.00019 0.00206
Ge12 0.01079 0.00083 0.03076
Ge13 0.00026 -0.00073 -0.00028
Ge14 0.00007 0.00060 -0.00418
Ge15 0.00479 0.00188 0.03280
Ge16 -0.00673 0.00107 0.01623
Ba1 0.00098 0.00001 0.00380
Ba2 -0.00017 0.00009 0.00619

Ti5 moved by -0.00555 -0.00140 -0.01387
Ti1 -0.00232 0.00081 0.00360
Ti2 -0.00065 0.00091 0.00065
Ti3 -0.00003 0.00011 -0.00264
Ti4 -0.00626 -0.00162 -0.01231
Ti5 0.05658 0.01432 0.16707
Ti6 0.00031 0.00090 0.00131
Ti7 0.00010 0.00079 -0.00009
Ti8 0.00205 -0.00159 -0.00726
Ge1 -0.00513 -0.00448 -0.00392
Ge2 0.00007 0.00009 -0.00008
Ge3 0.00110 -0.00023 -0.00007
Ge4 0.00461 0.00000 -0.02169
Ge5 0.00064 -0.00076 0.00082
Ge6 -0.00005 0.00015 -0.00026
Ge7 -0.00083 0.00004 -0.00013
Ge8 -0.01599 -0.00008 -0.03010
Ge9 -0.02539 -0.00439 -0.00833
Ge10 0.00000 -0.00040 0.00156
Ge11 -0.00100 -0.00024 -0.00026
Ge12 -0.00796 0.00001 -0.03285
Ge13 -0.00063 -0.00076 0.00082
Ge14 -0.00008 0.00050 0.00167
Ge15 -0.00464 -0.00344 -0.03425
Ge16 0.00629 -0.00008 -0.01717
Ba1 -0.00098 -0.00040 -0.00880
Ba2 0.00021 -0.00015 0.00272

Ti7 moved by 0.00555 0.00140 0.01387
Ti1 -0.00006 0.00180 0.00036
Ti2 0.00174 0.00112 0.00007
Ti3 0.00557 -0.00011 0.00080
Ti4 -0.00267 -0.00143 0.00144
Ti5 -0.00010 0.00159 0.00109
Ti6 -0.00249 0.00110 0.00228
Ti7 -0.03955 -0.00889 -0.10314
Ti8 0.00137 -0.00141 0.00002
Ge1 0.00047 -0.00110 0.00040
Ge2 0.00185 0.00018 0.00303
Ge3 -0.00582 0.00016 0.01722
Ge4 -0.00111 0.00043 -0.00057
Ge5 0.02334 0.00321 0.00374
Ge6 0.00069 0.00022 0.00245
Ge7 0.00048 -0.00044 0.00168
Ge8 0.00033 0.00048 -0.00009
Ge9 -0.00022 -0.00111 0.00037
Ge10 0.00052 0.00001 0.06906
Ge11 0.00202 0.00014 0.00475
Ge12 0.00129 0.00044 -0.00052
Ge13 0.01183 0.00338 0.00322
Ge14 0.00043 0.00048 -0.00505
Ge15 0.00011 -0.00063 -0.00043
Ge16 -0.00053 0.00048 0.00007
Ba1 -0.00041 -0.00019 -0.00578
Ba2 0.00094 0.00011 0.00354

Ti7 moved by -0.00555 -0.00140 -0.01387
Ti1 0.00004 0.00176 -0.00092
Ti2 -0.00027 0.00070 0.00175
Ti3 -0.00540 0.00034 -0.00681
Ti4 0.00369 -0.00141 -0.00009
Ti5 0.00010 0.00163 0.00039
Ti6 0.00096 0.00070 -0.00029
Ti7 0.04055 0.01065 0.09983
Ti8 -0.00239 -0.00140 0.00136
Ge1 0.00006 -0.00111 0.00059
Ge2 -0.00177 -0.00014 -0.00431
Ge3 0.00541 -0.00058 -0.01584
Ge4 -0.00078 0.00040 -0.00326
Ge5 -0.02361 -0.00498 -0.00289
Ge6 -0.00068 0.00030 -0.00323
Ge7 -0.00047 -0.00046 0.00044
Ge8 0.00048 0.00049 -0.00052
Ge9 -0.00032 -0.00110 0.00062
Ge10 -0.00069 -0.00083 -0.06630
Ge11 -0.00173 -0.00057 -0.00300
Ge12 0.00060 0.00039 -0.00331
Ge13 -0.01245 -0.00481 -0.00276
Ge14 -0.00041 0.00064 0.00261
Ge15 -0.00011 -0.00066 0.00079
Ge16 -0.00028 0.00049 -0.00065
Ba1 0.00043 -0.00022 0.00066
Ba2 -0.00097 -0.00019 0.00511

Ge1 moved by 0.00000 0.00151 0.01492
Ti1 0.00148 0.00371 0.00553
Ti2 0.00061 0.00091 0.00080
Ti3 0.00003 0.00010 -0.00317
Ti4 0.00071 -0.00131 -0.00110
Ti5 -0.00600 0.00515 0.00805
Ti6 -0.00056 0.00095 0.00044
Ti7 0.00004 0.00079 0.00015
Ti8 -0.00069 -0.00123 0.00066
Ge1 -0.01397 -0.01545 -0.08947
Ge2 0.00004 0.00002 -0.00046
Ge3 0.00019 -0.00022 0.00080
Ge4 0.01276 0.00780 0.04955
Ge5 0.00017 -0.00075 0.00059
Ge6 -0.00011 0.00026 0.00006
Ge7 0.00425 -0.00017 0.00636
Ge8 0.00033 0.00069 0.00996
Ge9 -0.00271 -0.00051 -0.00143
Ge10 0.00003 -0.00041 -0.00017
Ge11 -0.00064 -0.00023 0.00132
Ge12 0.01242 0.00062 -0.00062
Ge13 -0.00029 -0.00072 0.00030
Ge14 0.00017 0.00055 -0.00099
Ge15 -0.00384 -0.00047 0.00618
Ge16 -0.00067 0.00016 -0.00015
Ba1 -0.00369 -0.00002 0.00273
Ba2 -0.00006 -0.00021 0.00408

Ge1 moved by 0.00000 -0.00151 -0.01492
Ti1 -0.00140 -0.00032 -0.00598
Ti2 0.00087 0.00090 0.00102
Ti3 -0.00001 0.00009 -0.00270
Ti4 0.00032 -0.00154 0.00253
Ti5 0.00604 -0.00213 -0.00643
Ti6 -0.00091 0.00084 0.00140
Ti7 -0.00005 0.00076 0.00039
Ti8 -0.00033 -0.00158 0.00071
Ge1 0.01347 0.01288 0.08790
Ge2 -0.00005 0.00001 -0.00085
Ge3 -0.00026 -0.00020 0.00097
Ge4 -0.01360 -0.00627 -0.05107
Ge5 0.00018 -0.00074 -0.00005
Ge6 0.00011 0.00026 -0.00098
Ge7 -0.00436 -0.00072 -0.00432
Ge8 0.00048 0.00026 -0.01083
Ge9 0.00223 -0.00171 0.00253
Ge10 -0.00002 -0.00038 -0.00098
Ge11 0.00071 -0.00020 0.00043
Ge12 -0.01053 0.00022 -0.00324
Ge13 -0.00006 -0.00077 0.00023
Ge14 -0.00018 0.00056 -0.00159
Ge15 0.00396 -0.00082 -0.00594
Ge16 -0.00016 0.00081 -0.00045
Ba1 0.00354 -0.00037 -0.00750
Ba2 0.00002 0.00016 0.00482

Ge1 moved by 0.01500 0.00000 0.00000
Ti1 0.03828 0.00177 0.00679
Ti2 0.00055 0.00090 0.00112
Ti3 0.00004 0.00011 -0.00305
Ti4 -0.00014 -0.00143 0.00104
Ti5 0.04269 0.00164 -0.01056
Ti6 -0.00074 0.00089 0.00104
Ti7 0.00034 0.00079 0.00032
Ti8 -0.00046 -0.00141 0.00086
Ge1 -0.11420 -0.00110 -0.01250
Ge2 -0.00004 0.00004 -0.00037
Ge3 0.00040 -0.00021 0.00075
Ge4 0.00700 0.00040 0.01510
Ge5 0.00029 -0.00077 0.00002
Ge6 0.00002 0.00025 -0.00104
Ge7 0.00089 -0.00043 0.00724
Ge8 -0.00272 0.00049 -0.00006
Ge9 0.01392 -0.00113 0.00303
Ge10 0.00004 -0.00039 -0.00090
Ge11 -0.00025 -0.00022 0.00045
Ge12 0.00701 0.00041 0.00309
Ge13 -0.00042 -0.00076 0.00035
Ge14 0.00022 0.00056 -0.00115
Ge15 0.00142 -0.00067 -0.00571
Ge16 0.00185 0.00049 -0.00109
Ba1 0.00303 -0.00018 -0.00829
Ba2 0.00098 0.00000 0.00351

Ge1 moved by -0.01500 0.00000 0.00000
Ti1 -0.03945 0.00178 -0.00798
Ti2 0.00092 0.00092 0.00068
Ti3 -0.00003 0.00009 -0.00285
Ti4 0.00116 -0.00142 0.00031
Ti5 -0.04140 0.00158 0.01127
Ti6 -0.00073 0.00090 0.00076
Ti7 -0.00036 0.00076 0.00016
Ti8 -0.00057 -0.00140 0.00055
Ge1 0.11484 -0.00111 0.01506
Ge2 0.00004 -0.00001 -0.00091
Ge3 -0.00043 -0.00021 0.00099
Ge4 -0.00935 0.00043 -0.01929
Ge5 0.00007 -0.00072 0.00053
Ge6 -0.00001 0.00027 0.00014
Ge7 -0.00084 -0.00046 -0.00518
Ge8 0.00351 0.00049 -0.00050
Ge9 -0.01440 -0.00108 -0.00193
Ge10 -0.00003 -0.00040 -0.00024
Ge11 0.00029 -0.00020 0.00129
Ge12 -0.00482 0.00042 -0.00689
Ge13 0.00007 -0.00073 0.00018
Ge14 -0.00022 0.00056 -0.00140
Ge15 -0.00150 -0.00062 0.00598
Ge16 -0.00262 0.00049 0.00042
Ba1 -0.00318 -0.00022 0.00335
Ba2 -0.00094 -0.00006 0.00552

Ge2 moved by 0.00555 0.00140 0.01387
Ti1 0.00001 0.00181 -0.00288
Ti2 0.00971 0.00577 0.00026
Ti3 -0.00054 0.00040 0.08012
Ti4 0.00716 -0.00142 0.01292
Ti5 -0.00008 0.00160 0.00021
Ti6 0.02624 0.00561 0.01059
Ti7 0.00175 0.00095 0.00391
Ti8 -0.00494 -0.00142 0.01043
Ge1 0.00051 -0.00113 0.00069
Ge2 -0.04480 -0.01544 -0.17138
Ge3 -0.00073 -0.00017 0.00257
Ge4 -0.00147 0.00041 -0.00217
Ge5 0.00062 -0.00083 0.00003
Ge6 -0.00301 0.00572 0.05707
Ge7 0.00010 -0.00051 0.00150
Ge8 0.00099 0.00045 0.00184
Ge9 -0.00054 -0.00112 0.00066
Ge10 0.00918 -0.00026 -0.00825
Ge11 0.00056 -0.00017 0.00237
Ge12 0.00144 0.00041 -0.00218
Ge13 -0.00096 -0.00084 0.00086
Ge14 -0.00079 0.00061 -0.00400
Ge15 0.00040 -0.00060 0.00146
Ge16 -0.00078 0.00045 0.00065
Ba1 0.00002 -0.00020 -0.00253
Ba2 -0.00005 -0.00006 0.00525

Ge2 moved by -0.00555 -0.00140 -0.01387
Ti1 -0.00001 0.00175 0.00232
Ti2 -0.00851 -0.00392 0.00164
Ti3 0.00085 -0.00016 -0.09014
Ti4 -0.00546 -0.00144 -0.01062
Ti5 0.00006 0.00162 0.00132
Ti6 -0.02824 -0.00410 -0.00870
Ti7 -0.00187 0.00059 -0.00342
Ti8 0.00385 -0.00141 -0.00893
Ge1 0.00004 -0.00108 0.00029
Ge2 0.04516 0.01507 0.17143
Ge3 0.00067 -0.00026 -0.00082
Ge4 -0.00042 0.00042 -0.00166
Ge5 -0.00020 -0.00065 0.00062
Ge6 0.00276 -0.00459 -0.05663
Ge7 -0.00009 -0.00038 0.00070
Ge8 -0.00021 0.00052 -0.00246
Ge9 -0.00001 -0.00109 0.00033
Ge10 -0.00925 -0.00053 0.00713
Ge11 -0.00054 -0.00026 -0.00067
Ge12 0.00044 0.00042 -0.00166
Ge13 0.00059 -0.00064 -0.00023
Ge14 0.00079 0.00051 0.00143
Ge15 -0.00043 -0.00069 -0.00112
Ge16 0.00000 0.00053 -0.00128
Ba1 -0.00002 -0.00020 -0.00254
Ba2 0.00005 0.00001 0.00370

Ge3 moved by 0.00000 0.00151 0.01492
Ti1 0.00034 0.00182 0.00021
Ti2 -0.00036 0.00053 -0.00093
Ti3 -0.02029 0.00096 0.02737
Ti4 0.00034 -0.00151 0.00083
Ti5 -0.00026 0.00162 0.00187
Ti6 -0.00199 0.00082 0.00248
Ti7 0.01697 0.00116 0.01133
Ti8 0.00021 -0.00136 -0.00012
Ge1 0.00016 -0.00111 0.00042
Ge2 0.00023 0.00007 0.00111
Ge3 0.01795 -0.00878 -0.12608
Ge4 -0.00240 0.00044 0.00075
Ge5 0.01564 0.00534 0.05567
Ge6 0.00010 0.00023 -0.00013
Ge7 0.00007 -0.00050 0.00137
Ge8 0.00006 0.00055 -0.00043
Ge9 0.00014 -0.00111 0.00094
Ge10 0.00011 -0.00037 -0.00017
Ge11 -0.01235 -0.00038 0.00295
Ge12 0.00277 0.00043 -0.00114
Ge13 -0.00527 -0.00054 0.00074
Ge14 -0.00026 0.00059 -0.00166
Ge15 -0.00023 -0.00069 0.00027
Ge16 -0.00021 0.00054 -0.00043
Ba1 0.00318 0.00009 0.00517
Ba2 -0.01465 0.00119 0.01763

Ge3 moved by 0.00000 -0.00151 -0.01492
Ti1 -0.00032 0.00174 -0.00076
Ti2 0.00187 0.00128 0.00299
Ti3 0.01965 -0.00076 -0.03194
Ti4 0.00067 -0.00134 0.00045
Ti5 0.00027 0.00159 -0.00043
Ti6 0.00051 0.00098 -0.00070
Ti7 -0.01706 0.00039 -0.01063
Ti8 -0.00122 -0.00145 0.00148
Ge1 0.00039 -0.00110 0.00058
Ge2 -0.00023 -0.00004 -0.00235
Ge3 -0.01823 0.00781 0.12417
Ge4 0.00050 0.00039 -0.00460
Ge5 -0.01441 -0.00619 -0.05276
Ge6 -0.00011 0.00030 -0.00074
Ge7 -0.00008 -0.00040 0.00077
Ge8 0.00076 0.00043 -0.00019
Ge9 -0.00070 -0.00110 0.00005
Ge10 -0.00012 -0.00042 -0.00092
Ge11 0.01253 -0.00005 -0.00116
Ge12 -0.00093 0.00040 -0.00270
Ge13 0.00491 -0.00095 -0.00037
Ge14 0.00026 0.00052 -0.00089
Ge15 0.00024 -0.00060 0.00009
Ge16 -0.00061 0.00044 -0.00018
Ba1 -0.00337 -0.00052 -0.01060
Ba2 0.01482 -0.00130 -0.00865

Ge3 moved by 0.01500 0.00000 0.00000
Ti1 0.00019 0.00179 0.00023
Ti2 0.00249 0.00088 -0.00091
Ti3 0.00737 0.00012 -0.02248
Ti4 0.00074 -0.00140 -0.00027
Ti5 -0.00013 0.00161 -0.00045
Ti6 0.00126 0.00088 -0.00079
Ti7 -0.00493 0.00079 -0.00376
Ti8 -0.00125 -0.00139 0.00185
Ge1 0.00070 -0.00113 0.00073
Ge2 -0.00020 0.00005 -0.00134
Ge3 -0.05989 -0.00023 0.01908
Ge4 -0.00172 0.00041 -0.00330
Ge5 0.00260 -0.00075 0.01233
Ge6 -0.00051 0.00024 -0.00102
Ge7 0.00000 -0.00043 0.00098
Ge8 0.00066 0.00047 -0.00041
Ge9 -0.00055 -0.00110 0.00118
Ge10 0.00036 -0.00037 0.00124
Ge11 0.02661 -0.00022 0.01346
Ge12 0.00176 0.00040 -0.00390
Ge13 0.00011 -0.00077 -0.00840
Ge14 0.00016 0.00053 -0.00053
Ge15 0.00005 -0.00067 0.00007
Ge16 -0.00038 0.00049 -0.00030
Ba1 0.00125 -0.00019 0.00487
Ba2 0.02326 0.00000 -0.00817

Ge3 moved by -0.01500 0.00000 0.00000
Ti1 -0.00019 0.00177 -0.00077
Ti2 -0.00092 0.00093 0.00275
Ti3 -0.00754 0.00008 0.01678
Ti4 0.00027 -0.00144 0.00161
Ti5 0.00013 0.00161 0.00189
Ti6 -0.00273 0.00091 0.00261
Ti7 0.00519 0.00076 0.00435
Ti8 0.00023 -0.00143 -0.00054
Ge1 -0.00013 -0.00108 0.00027
Ge2 0.00019 -0.00002 0.00003
Ge3 0.06168 -0.00019 -0.01731
Ge4 -0.00015 0.00042 -0.00053
Ge5 -0.00251 -0.00074 -0.01210
Ge6 0.00052 0.00029 0.00014
Ge7 0.00001 -0.00046 0.00117
Ge8 0.00016 0.00050 -0.00021
Ge9 -0.00001 -0.00111 -0.00018
Ge10 -0.00039 -0.00043 -0.00230
Ge11 -0.02864 -0.00021 -0.01155
Ge12 0.00010 0.00043 0.00009
Ge13 -0.00063 -0.00073 0.00916
Ge14 -0.00016 0.00058 -0.00200
Ge15 -0.00005 -0.00061 0.00030
Ge16 -0.00044 0.00048 -0.00032
Ba1 -0.00118 -0.00021 -0.00990
Ba2 -0.02279 -0.00006 0.01659

Ge4 moved by 0.00000 0.00151 0.01492
Ti1 0.00874 0.00183 0.00717
Ti2 0.00069 0.00092 0.00113
Ti3 0.00014 0.00009 -0.00198
Ti4 0.00035 -0.00146 -0.00118
Ti5 -0.01543 0.00205 0.02804
Ti6 -0.00047 0.00090 0.00157
Ti7 -0.00008 0.00079 0.00173
Ti8 -0.00013 -0.00139 0.00011
Ge1 0.01690 0.00558 0.04970
Ge2 0.00001 0.00001 -0.00091
Ge3 -0.00142 -0.00016 0.00357
Ge4 0.01220 -0.00897 -0.11563
Ge5 0.00004 -0.00074 0.00043
Ge6 -0.00002 0.00027 -0.00038
Ge7 0.00103 -0.00058 0.00191
Ge8 0.00008 0.00073 0.00116
Ge9 -0.00523 -0.00092 0.00186
Ge10 -0.00007 -0.00040 -0.00057
Ge11 0.00204 -0.00020 0.00166
Ge12 -0.00581 0.00062 0.00053
Ge13 -0.00021 -0.00076 0.00046
Ge14 -0.00013 0.00057 -0.00098
Ge15 -0.00014 -0.00072 0.00213
Ge16 -0.00202 0.00052 -0.00117
Ba1 -0.01413 0.00098 0.00765
Ba2 0.00305 0.00048 0.01200

Ge4 moved by 0.00000 -0.00151 -0.01492
Ti1 -0.00862 0.00174 -0.00780
Ti2 0.00079 0.00090 0.00067
Ti3 -0.00012 0.00011 -0.00388
Ti4 0.00068 -0.00138 0.00254
Ti5 0.01611 0.00116 -0.02779
Ti6 -0.00100 0.00089 0.00022
Ti7 0.00006 0.00076 -0.00122
Ti8 -0.00093 -0.00142 0.00125
Ge1 -0.01732 -0.00850 -0.05090
Ge2 -0.00001 0.00002 -0.00036
Ge3 0.00134 -0.00026 -0.00177
Ge4 -0.01361 0.01040 0.11489
Ge5 0.00031 -0.00075 0.00011
Ge6 0.00003 0.00026 -0.00051
Ge7 -0.00101 -0.00032 0.00024
Ge8 0.00070 0.00024 -0.00184
Ge9 0.00469 -0.00130 -0.00077
Ge10 0.00008 -0.00039 -0.00055
Ge11 -0.00193 -0.00023 0.00009
Ge12 0.00736 0.00023 -0.00430
Ge13 -0.00015 -0.00073 0.00008
Ge14 0.00013 0.00054 -0.00158
Ge15 0.00011 -0.00056 -0.00182
Ge16 0.00122 0.00046 0.00054
Ba1 0.01394 -0.00134 -0.01280
Ba2 -0.00285 -0.00049 -0.00270

Ge4 moved by 0.01500 0.00000 0.00000
Ti1 -0.00543 0.00178 -0.00500
Ti2 0.00054 0.00089 0.00103
Ti3 -0.00017 0.00011 -0.00341
Ti4 0.00031 -0.00140 0.00111
Ti5 0.00472 0.00161 -0.00752
Ti6 -0.00053 0.00090 0.00142
Ti7 0.00023 0.00076 -0.00002
Ti8 -0.00033 -0.00141 0.00191
Ge1 0.00863 -0.00112 0.01381
Ge2 -0.00004 0.00002 -0.00119
Ge3 -0.00082 -0.00021 -0.00057
Ge4 -0.08643 0.00039 0.01094
Ge5 0.00025 -0.00075 0.00027
Ge6 0.00022 0.00026 -0.00073
Ge7 0.00062 -0.00043 0.00104
Ge8 0.00179 0.00047 -0.00074
Ge9 0.00572 -0.00110 -0.01114
Ge10 0.00012 -0.00039 -0.00115
Ge11 0.00087 -0.00021 -0.00097
Ge12 0.04830 0.00039 0.00465
Ge13 0.00009 -0.00074 0.00061
Ge14 -0.00013 0.00054 -0.00137
Ge15 -0.00152 -0.00064 -0.00109
Ge16 0.00114 0.00047 0.00016
Ba1 0.02132 -0.00016 -0.01313
Ba2 0.00053 -0.00001 0.01107

Ge4 moved by -0.01500 0.00000 0.00000
Ti1 0.00539 0.00178 0.00468
Ti2 0.00092 0.00092 0.00075
Ti3 0.00020 0.00009 -0.00246
Ti4 0.00071 -0.00144 0.00021
Ti5 -0.00473 0.00161 0.00896
Ti6 -0.00093 0.00089 0.00037
Ti7 -0.00024 0.00079 0.00053
Ti8 -0.00069 -0.00141 -0.00059
Ge1 -0.00772 -0.00109 -0.01266
Ge2 0.00004 0.00001 -0.00008
Ge3 0.00075 -0.00021 0.00234
Ge4 0.08089 0.00044 -0.01503
Ge5 0.00011 -0.00074 0.00029
Ge6 -0.00022 0.00026 -0.00017
Ge7 -0.00059 -0.00047 0.00111
Ge8 -0.00097 0.00050 0.00011
Ge9 -0.00612 -0.00111 0.01194
Ge10 -0.00011 -0.00040 0.00002
Ge11 -0.00079 -0.00021 0.00274
Ge12 -0.04277 0.00044 -0.00860
Ge13 -0.00044 -0.00075 -0.00006
Ge14 0.00013 0.00057 -0.00117
Ge15 0.00149 -0.00065 0.00142
Ge16 -0.00194 0.00050 -0.00079
Ba1 -0.02175 -0.00025 0.00838
Ba2 -0.00060 -0.00004 -0.00226

Ge5 moved by 0.00000 0.00151 0.01492
Ti1 0.00016 0.00176 -0.00056
Ti2 0.00141 0.00148 0.06353
Ti3 -0.00880 0.00487 0.00423
Ti4 0.00096 -0.00136 0.00108
Ti5 0.00000 0.00160 0.00014
Ti6 -0.00115 0.00125 0.00259
Ti7 0.00036 0.00523 0.00359
Ti8 -0.00077 -0.00140 0.00058
Ge1 0.00002 -0.00109 0.00082
Ge2 -0.00116 -0.00009 -0.00053
Ge3 0.01173 0.00521 0.05409
Ge4 -0.00094 0.00041 -0.00176
Ge5 -0.00625 -0.01713 -0.13188
Ge6 -0.00039 0.00029 0.00035
Ge7 0.00009 -0.00043 0.00081
Ge8 0.00041 0.00044 -0.00007
Ge9 -0.00036 -0.00108 0.00053
Ge10 0.00131 -0.00050 -0.00084
Ge11 0.00875 -0.00001 0.00142
Ge12 0.00060 0.00041 -0.00174
Ge13 -0.00298 -0.00008 -0.00253
Ge14 0.00065 0.00054 -0.00001
Ge15 -0.00017 -0.00062 0.00013
Ge16 -0.00041 0.00047 0.00005
Ba1 -0.00050 -0.00034 -0.00287
Ba2 -0.00258 0.00019 0.00887

Ge5 moved by 0.00000 -0.00151 -0.01492
Ti1 -0.00016 0.00180 0.00001
Ti2 0.00010 0.00030 -0.05828
Ti3 0.00869 -0.00449 -0.01028
Ti4 0.00007 -0.00148 0.00029
Ti5 0.00000 0.00162 0.00131
Ti6 -0.00029 0.00056 -0.00080
Ti7 -0.00053 -0.00355 -0.00321
Ti8 -0.00026 -0.00141 0.00077
Ge1 0.00053 -0.00112 0.00018
Ge2 0.00110 0.00012 -0.00081
Ge3 -0.01260 -0.00634 -0.05434
Ge4 -0.00093 0.00042 -0.00209
Ge5 0.00754 0.01608 0.13156
Ge6 0.00035 0.00023 -0.00121
Ge7 -0.00008 -0.00047 0.00132
Ge8 0.00041 0.00053 -0.00054
Ge9 -0.00020 -0.00114 0.00046
Ge10 -0.00126 -0.00030 -0.00034
Ge11 -0.00872 -0.00043 0.00031
Ge12 0.00127 0.00042 -0.00211
Ge13 0.00257 -0.00143 0.00310
Ge14 -0.00061 0.00057 -0.00252
Ge15 0.00016 -0.00067 0.00023
Ge16 -0.00041 0.00051 -0.00066
Ba1 0.00051 -0.00006 -0.00215
Ba2 0.00277 -0.00025 -0.00020

Ge5 moved by 0.01500 0.00000 0.00000
Ti1 -0.00003 0.00176 -0.00018
Ti2 -0.00311 0.00093 -0.00047
Ti3 0.04798 0.00010 -0.01879
Ti4 0.00038 -0.00142 0.00028
Ti5 -0.00002 0.00159 0.00024
Ti6 0.00713 0.00089 -0.00212
Ti7 0.04900 0.00077 0.00667
Ti8 0.00013 -0.00141 0.00043
Ge1 0.00039 -0.00110 0.00050
Ge2 -0.00048 0.00002 0.00002
Ge3 0.00274 -0.00022 0.01606
Ge4 -0.00087 0.00042 -0.00205
Ge5 -0.12114 -0.00076 -0.00713
Ge6 -0.00019 0.00025 -0.00036
Ge7 -0.00027 -0.00044 0.00081
Ge8 0.00056 0.00049 -0.00014
Ge9 -0.00052 -0.00111 0.00061
Ge10 -0.00078 -0.00039 0.00067
Ge11 0.00029 -0.00022 0.00600
Ge12 0.00121 0.00042 -0.00189
Ge13 0.01586 -0.00073 0.00305
Ge14 -0.00004 0.00056 -0.00005
Ge15 0.00004 -0.00065 0.00028
Ge16 -0.00048 0.00049 -0.00037
Ba1 0.00074 -0.00020 -0.00292
Ba2 0.00149 -0.00003 0.00083

Ge5 moved by -0.01500 0.00000 0.00000
Ti1 0.00003 0.00179 -0.00037
Ti2 0.00469 0.00089 0.00189
Ti3 -0.04945 0.00009 0.01352
Ti4 0.00064 -0.00143 0.00104
Ti5 0.00002 0.00162 0.00122
Ti6 -0.00859 0.00090 0.00396
Ti7 -0.04730 0.00078 -0.00559
Ti8 -0.00115 -0.00140 0.00094
Ge1 0.00016 -0.00111 0.00050
Ge2 0.00051 0.00001 -0.00127
Ge3 -0.00238 -0.00021 -0.01413
Ge4 -0.00102 0.00041 -0.00178
Ge5 0.12092 -0.00073 0.00671
Ge6 0.00018 0.00027 -0.00055
Ge7 0.00026 -0.00045 0.00132
Ge8 0.00026 0.00049 -0.00047
Ge9 -0.00003 -0.00110 0.00039
Ge10 0.00074 -0.00040 -0.00175
Ge11 -0.00045 -0.00021 -0.00423
Ge12 0.00068 0.00041 -0.00194
Ge13 -0.01621 -0.00076 -0.00253
Ge14 0.00004 0.00055 -0.00253
Ge15 -0.00003 -0.00064 0.00007
Ge16 -0.00034 0.00048 -0.00026
Ba1 -0.00073 -0.00020 -0.00216
Ba2 -0.00145 -0.00003 0.00801

Ge6 moved by 0.00555 0.00140 0.01387
Ti1 0.00020 0.00178 -0.00268
Ti2 0.00032 0.00140 0.00552
Ti3 0.00073 0.00010 -0.00522
Ti4 0.02240 0.00316 0.00768
Ti5 0.00006 0.00168 0.00060
Ti6 0.00626 0.00140 0.01076
Ti7 0.00067 0.00073 0.00310
Ti8 0.01465 0.00303 -0.00064
Ge1 -0.00026 -0.00110 0.00095
Ge2 -0.00272 0.00490 0.05549
Ge3 -0.00075 -0.00023 0.00120
Ge4 -0.00113 0.00042 -0.00187
Ge5 0.00019 -0.00071 0.00086
Ge6 -0.04890 -0.01525 -0.09605
Ge7 -0.00074 0.00010 0.01462
Ge8 0.00605 0.00049 0.01000
Ge9 0.00027 -0.00110 0.00102
Ge10 -0.00098 -0.00040 -0.00338
Ge11 0.00038 -0.00023 0.00111
Ge12 0.00129 0.00042 -0.00184
Ge13 -0.00032 -0.00071 0.00112
Ge14 0.00646 0.00074 -0.00752
Ge15 0.00107 -0.00084 -0.00053
Ge16 -0.00515 0.00049 0.00404
Ba1 -0.00002 -0.00019 -0.00260
Ba2 -0.00003 -0.00005 0.00426

Ge6 moved by -0.00555 -0.00140 -0.01387
Ti1 -0.00021 0.00178 0.00213
Ti2 0.00125 0.00041 -0.00391
Ti3 -0.00072 0.00009 -0.00083
Ti4 -0.02074 -0.00571 -0.00650
Ti5 -0.00005 0.00154 0.00087
Ti6 -0.00828 0.00038 -0.00980
Ti7 -0.00070 0.00083 -0.00258
Ti8 -0.01529 -0.00585 0.00200
Ge1 0.00082 -0.00112 0.00007
Ge2 0.00305 -0.00540 -0.05820
Ge3 0.00070 -0.00020 0.00056
Ge4 -0.00077 0.00041 -0.00197
Ge5 0.00015 -0.00078 -0.00031
Ge6 0.04798 0.01605 0.09751
Ge7 0.00065 -0.00098 -0.01222
Ge8 -0.00508 0.00048 -0.01040
Ge9 -0.00083 -0.00111 -0.00002
Ge10 0.00096 -0.00040 0.00227
Ge11 -0.00031 -0.00020 0.00063
Ge12 0.00061 0.00041 -0.00199
Ge13 -0.00001 -0.00079 -0.00060
Ge14 -0.00644 0.00037 0.00489
Ge15 -0.00106 -0.00045 0.00083
Ge16 0.00428 0.00048 -0.00461
Ba1 0.00002 -0.00021 -0.00249
Ba2 0.00003 0.00000 0.00468

Ge7 moved by 0.00555 0.00140 0.01387
Ti1 0.00415 0.00395 0.03809
Ti2 -0.00035 0.00100 0.00205
Ti3 0.00022 0.00012 -0.00393
Ti4 -0.00554 -0.00077 0.01284
Ti5 0.00081 0.00110 0.00203
Ti6 0.00014 0.00099 0.00296
Ti7 0.00046 0.00079 0.00086
Ti8 0.00965 -0.00077 0.01564
Ge1 0.00640 -0.00086 0.00710
Ge2 0.00010 -0.00002 -0.00028
Ge3 -0.00011 -0.00027 0.00118
Ge4 -0.00076 0.00030 -0.00076
Ge5 -0.00015 -0.00074 0.00007
Ge6 -0.00069 0.00081 0.01289
Ge7 -0.05153 -0.01234 -0.08916
Ge8 0.01517 0.00402 -0.00430
Ge9 -0.00573 -0.00085 0.00383
Ge10 0.00023 -0.00032 0.00075
Ge11 0.00011 -0.00026 0.00113
Ge12 0.00120 0.00032 -0.00153
Ge13 -0.00004 -0.00073 0.00000
Ge14 0.00089 0.00033 -0.00142
Ge15 0.01150 0.00059 0.00428
Ge16 0.01370 0.00384 -0.00568
Ba1 0.00026 -0.00020 -0.00281
Ba2 -0.00009 0.00000 0.00416

Ge7 moved by -0.00555 -0.00140 -0.01387
Ti1 -0.00428 -0.00015 -0.03676
Ti2 0.00184 0.00082 -0.00027
Ti3 -0.00021 0.00007 -0.00197
Ti4 0.00701 -0.00206 -0.01158
Ti5 -0.00077 0.00212 -0.00021
Ti6 -0.00158 0.00081 -0.00114
Ti7 -0.00049 0.00077 -0.00038
Ti8 -0.01197 -0.00204 -0.01562
Ge1 -0.00572 -0.00135 -0.00602
Ge2 -0.00009 0.00005 -0.00107
Ge3 0.00006 -0.00016 0.00057
Ge4 -0.00116 0.00052 -0.00307
Ge5 0.00051 -0.00076 0.00048
Ge6 0.00070 -0.00031 -0.01395
Ge7 0.05234 0.01126 0.09106
Ge8 -0.01450 -0.00290 0.00331
Ge9 0.00511 -0.00135 -0.00289
Ge10 -0.00025 -0.00047 -0.00182
Ge11 -0.00006 -0.00017 0.00062
Ge12 0.00070 0.00050 -0.00232
Ge13 -0.00031 -0.00077 0.00054
Ge14 -0.00094 0.00078 -0.00118
Ge15 -0.01155 -0.00187 -0.00428
Ge16 -0.01423 -0.00310 0.00539
Ba1 -0.00026 -0.00020 -0.00226
Ba2 0.00009 -0.00005 0.00482

Ge8 moved by 0.00000 0.00151 0.01492
Ti1 -0.01255 0.00241 0.02013
Ti2 0.00080 0.00103 -0.00195
Ti3 0.00009 0.00005 -0.00232
Ti4 0.00072 0.00036 0.03436
Ti5 0.01699 0.00229 0.02589
Ti6 -0.00086 0.00099 0.00191
Ti7 -0.00020 0.00072 0.00056
Ti8 -0.00190 -0.00201 -0.00013
Ge1 0.00050 -0.00093 0.01092
Ge2 0.00160 -0.00004 0.00104
Ge3 -0.00012 -0.00017 0.00076
Ge4 -0.00135 0.00062 -0.00039
Ge5 0.00035 -0.00078 0.00050
Ge6 0.00784 0.00025 0.00733
Ge7 0.00260 0.00328 -0.00397
Ge8 -0.00403 -0.01113 -0.10275
Ge9 0.00047 -0.00146 0.00062
Ge10 -0.00130 -0.00044 0.00090
Ge11 0.00001 -0.00018 0.00076
Ge12 0.00047 0.00041 -0.00278
Ge13 -0.00012 -0.00074 0.00062
Ge14 -0.00609 0.00063 0.00507
Ge15 -0.00353 0.00308 -0.00379
Ge16 -0.00018 0.00201 0.00520
Ba1 -0.00006 -0.00016 -0.00241
Ba2 -0.00015 -0.00006 0.00394

Ge8 moved by 0.00000 -0.00151 -0.01492
Ti1 0.01148 0.00112 -0.01952
Ti2 0.00067 0.00078 0.00370
Ti3 -0.00010 0.00015 -0.00356
Ti4 0.00031 -0.00346 -0.03505
Ti5 -0.01584 0.00090 -0.02318
Ti6 -0.00061 0.00080 -0.00017
Ti7 0.00020 0.00083 -0.00007
Ti8 0.00086 -0.00081 0.00143
Ge1 0.00006 -0.00127 -0.00987
Ge2 -0.00157 0.00008 -0.00232
Ge3 0.00008 -0.00026 0.00099
Ge4 -0.00050 0.00022 -0.00340
Ge5 0.00002 -0.00072 0.00003
Ge6 -0.00796 0.00027 -0.00831
Ge7 -0.00204 -0.00413 0.00607
Ge8 0.00472 0.01234 0.10208
Ge9 -0.00103 -0.00075 0.00032
Ge10 0.00128 -0.00034 -0.00204
Ge11 0.00003 -0.00025 0.00100
Ge12 0.00141 0.00042 -0.00108
Ge13 -0.00023 -0.00076 -0.00007
Ge14 0.00621 0.00048 -0.00768
Ge15 0.00300 -0.00433 0.00413
Ge16 -0.00063 -0.00105 -0.00581
Ba1 0.00005 -0.00024 -0.00266
Ba2 0.00015 0.00000 0.00504

Ge8 moved by 0.01500 0.00000 0.00000
Ti1 0.00901 0.00179 -0.00886
Ti2 0.00147 0.00092 0.00075
Ti3 -0.00005 0.00010 -0.00270
Ti4 0.01024 -0.00144 0.00045
Ti5 0.01256 0.00160 0.01310
Ti6 -0.00039 0.00089 0.00122
Ti7 -0.00027 0.00077 0.00028
Ti8 0.00169 -0.00140 0.00192
Ge1 -0.00283 -0.00111 0.00036
Ge2 0.00028 0.00002 -0.00011
Ge3 0.00024 -0.00021 0.00053
Ge4 0.00042 0.00043 -0.00224
Ge5 0.00033 -0.00074 0.00027
Ge6 0.00114 0.00025 0.00507
Ge7 0.03810 -0.00046 0.00145
Ge8 -0.14814 0.00050 -0.00536
Ge9 0.00195 -0.00111 0.00076
Ge10 0.00037 -0.00039 -0.00178
Ge11 0.00005 -0.00021 0.00068
Ge12 0.00248 0.00040 -0.00031
Ge13 -0.00025 -0.00076 0.00027
Ge14 0.00039 0.00056 -0.00599
Ge15 0.03739 -0.00066 -0.00063
Ge16 0.03405 0.00049 -0.00060
Ba1 -0.00014 -0.00020 -0.00305
Ba2 -0.00007 -0.00004 0.00454

Ge8 moved by -0.01500 0.00000 0.00000
Ti1 -0.00952 0.00176 0.00906
Ti2 -0.00001 0.00090 0.00106
Ti3 0.00006 0.00009 -0.00319
Ti4 -0.00921 -0.00141 0.00140
Ti5 -0.01194 0.00161 -0.01079
Ti6 -0.00106 0.00091 0.00052
Ti7 0.00027 0.00078 0.00022
Ti8 -0.00270 -0.00142 -0.00050
Ge1 0.00340 -0.00110 0.00051
Ge2 -0.00028 0.00001 -0.00119
Ge3 -0.00027 -0.00022 0.00123
Ge4 -0.00234 0.00040 -0.00161
Ge5 0.00003 -0.00075 0.00026
Ge6 -0.00116 0.00027 -0.00605
Ge7 -0.03981 -0.00044 0.00051
Ge8 0.14887 0.00047 0.00343
Ge9 -0.00252 -0.00111 0.00025
Ge10 -0.00037 -0.00040 0.00063
Ge11 -0.00001 -0.00022 0.00108
Ge12 -0.00060 0.00043 -0.00357
Ge13 -0.00011 -0.00074 0.00027
Ge14 -0.00038 0.00056 0.00337
Ge15 -0.03568 -0.00063 0.00082
Ge16 -0.03486 0.00048 -0.00014
Ba1 0.00014 -0.00020 -0.00202
Ba2 0.00006 -0.00002 0.00445

Ge10 moved by 0.00555 0.00140 0.01387
Ti1 -0.00008 0.00180 -0.00202
Ti2 0.02446 0.00582 0.00788
Ti3 0.00227 0.00052 0.00132
Ti4 -0.00127 -0.00153 0.00698
Ti5 0.00000 0.00163 -0.00138
Ti6 0.01297 0.00597 -0.00095
Ti7 0.00068 0.00120 0.06617
Ti8 0.00220 -0.00150 0.00793
Ge1 -0.00001 -0.00114 0.00088
Ge2 0.00920 0.00016 -0.00838
Ge3 0.00170 -0.00020 0.00127
Ge4 -0.00144 0.00042 -0.00196
Ge5 0.00102 -0.00082 0.00055
Ge6 -0.00097 0.00028 -0.00330
Ge7 0.00023 -0.00040 0.00236
Ge8 -0.00056 0.00047 0.00058
Ge9 0.00004 -0.00113 0.00086
Ge10 -0.04725 -0.01542 -0.13098
Ge11 -0.00144 -0.00020 0.00120
Ge12 0.00152 0.00041 -0.00189
Ge13 -0.00155 -0.00082 -0.00039
Ge14 -0.00254 0.00494 0.04913
Ge15 0.00000 -0.00068 0.00019
Ge16 0.00082 0.00047 0.00154
Ba1 -0.00001 -0.00018 -0.00241
Ba2 0.00002 -0.00002 0.00484

Ge10 moved by -0.00555 -0.00140 -0.01387
Ti1 0.00006 0.00176 0.00150
Ti2 -0.02343 -0.00425 -0.00591
Ti3 -0.00235 -0.00033 -0.00718
Ti4 0.00232 -0.00133 -0.00550
Ti5 0.00001 0.00158 0.00285
Ti6 -0.01465 -0.00409 0.00275
Ti7 -0.00053 0.00037 -0.06918
Ti8 -0.00286 -0.00132 -0.00597
Ge1 0.00056 -0.00108 0.00011
Ge2 -0.00923 -0.00012 0.00701
Ge3 -0.00186 -0.00022 0.00049
Ge4 -0.00044 0.00041 -0.00188
Ge5 -0.00067 -0.00066 0.00006
Ge6 0.00097 0.00024 0.00236
Ge7 -0.00025 -0.00049 -0.00022
Ge8 0.00139 0.00051 -0.00119
Ge9 -0.00059 -0.00109 0.00012
Ge10 0.04766 0.01429 0.13099
Ge11 0.00157 -0.00023 0.00058
Ge12 0.00035 0.00042 -0.00193
Ge13 0.00126 -0.00066 0.00103
Ge14 0.00238 -0.00334 -0.05037
Ge15 0.00002 -0.00060 0.00021
Ge16 -0.00167 0.00051 -0.00215
Ba1 0.00001 -0.00022 -0.00266
Ba2 -0.00003 -0.00004 0.00410

Ge14 moved by 0.00555 0.00140 0.01387
Ti1 -0.00002 0.00186 -0.00042
Ti2 0.01227 0.00156 0.01335
Ti3 0.00065 -0.00001 0.00191
Ti4 0.01437 0.00241 0.00081
Ti5 0.00008 0.00166 -0.00220
Ti6 -0.00346 0.00154 0.00663
Ti7 0.00041 0.00066 -0.00364
Ti8 0.02079 0.00255 0.01018
Ge1 0.00047 -0.00111 0.00085
Ge2 -0.00080 0.00006 -0.00334
Ge3 0.00070 -0.00017 0.00041
Ge4 -0.00108 0.00042 -0.00167
Ge5 0.00133 -0.00075 0.00167
Ge6 0.00648 0.00044 -0.00671
Ge7 0.00092 -0.00070 0.00092
Ge8 -0.00381 0.00056 0.00335
Ge9 -0.00031 -0.00111 0.00073
Ge10 -0.00231 0.00350 0.04851
Ge11 -0.00059 -0.00017 0.00061
Ge12 0.00099 0.00042 -0.00158
Ge13 -0.00135 -0.00075 0.00121
Ge14 -0.04939 -0.01294 -0.09514
Ge15 -0.00035 -0.00017 0.01334
Ge16 0.00413 0.00056 0.00800
Ba1 0.00003 -0.00022 -0.00268
Ba2 -0.00014 -0.00007 0.00492

Ge14 moved by -0.00555 -0.00140 -0.01387
Ti1 0.00003 0.00170 -0.00016
Ti2 -0.01153 0.00024 -0.01259
Ti3 -0.00067 0.00021 -0.00776
Ti4 -0.01302 -0.00523 0.00057
Ti5 -0.00007 0.00156 0.00365
Ti6 0.00214 0.00024 -0.00506
Ti7 -0.00043 0.00089 0.00402
Ti8 -0.02115 -0.00507 -0.00889
Ge1 0.00009 -0.00110 0.00016
Ge2 0.00078 -0.00003 0.00210
Ge3 -0.00077 -0.00026 0.00132
Ge4 -0.00080 0.00041 -0.00214
Ge5 -0.00092 -0.00074 -0.00113
Ge6 -0.00642 0.00008 0.00569
Ge7 -0.00091 -0.00020 0.00115
Ge8 0.00455 0.00041 -0.00392
Ge9 -0.00025 -0.00110 0.00030
Ge10 0.00261 -0.00474 -0.05100
Ge11 0.00065 -0.00026 0.00113
Ge12 0.00089 0.00041 -0.00224
Ge13 0.00097 -0.00074 -0.00065
Ge14 0.04866 0.01420 0.09501
Ge15 0.00027 -0.00111 -0.01274
Ge16 -0.00481 0.00041 -0.00842
Ba1 -0.00003 -0.00019 -0.00241
Ba2 0.00014 0.00002 0.00404

Ge15 moved by 0.00555 0.00140 0.01387
Ti1 0.00119 0.00119 0.00004
Ti2 0.00062 0.00096 0.00249
Ti3 0.00023 0.00018 -0.00206
Ti4 0.01254 -0.00080 0.01895
Ti5 0.00466 0.00439 0.03513
Ti6 -0.00101 0.00096 0.00175
Ti7 0.00010 0.00080 -0.00037
Ti8 -0.00714 -0.00079 0.01385
Ge1 -0.00465 -0.00093 0.00465
Ge2 0.00041 0.00012 0.00069
Ge3 -0.00011 -0.00026 0.00087
Ge4 -0.00267 0.00035 -0.00014
Ge5 0.00030 -0.00076 0.00017
Ge6 0.00105 0.00005 -0.00112
Ge7 0.01151 0.00077 0.00519
Ge8 0.01337 0.00387 -0.00505
Ge9 0.00575 -0.00096 0.00762
Ge10 0.00000 -0.00042 -0.00060
Ge11 0.00015 -0.00027 0.00105
Ge12 0.00155 0.00037 -0.00004
Ge13 -0.00027 -0.00074 0.00029
Ge14 -0.00030 0.00103 0.01173
Ge15 -0.05111 -0.01298 -0.09264
Ge16 0.01373 0.00407 -0.00297
Ba1 0.00005 -0.00017 -0.00315
Ba2 0.00008 -0.00001 0.00369

Ge15 moved by -0.00555 -0.00140 -0.01387
Ti1 -0.00113 0.00237 -0.00032
Ti2 0.00088 0.00086 -0.00071
Ti3 -0.00023 0.00002 -0.00384
Ti4 -0.01301 -0.00204 -0.01911
Ti5 -0.00477 -0.00089 -0.03192
Ti6 -0.00044 0.00083 0.00003
Ti7 -0.00011 0.00075 0.00086
Ti8 0.00664 -0.00201 -0.01262
Ge1 0.00507 -0.00127 -0.00372
Ge2 -0.00043 -0.00008 -0.00189
Ge3 0.00007 -0.00016 0.00089
Ge4 0.00076 0.00048 -0.00372
Ge5 0.00008 -0.00074 0.00037
Ge6 -0.00109 0.00047 0.00023
Ge7 -0.01154 -0.00166 -0.00337
Ge8 -0.01231 -0.00311 0.00474
Ge9 -0.00613 -0.00125 -0.00654
Ge10 0.00001 -0.00038 -0.00058
Ge11 -0.00010 -0.00016 0.00071
Ge12 0.00035 0.00046 -0.00380
Ge13 -0.00010 -0.00075 0.00026
Ge14 0.00032 0.00006 -0.01436
Ge15 0.05198 0.01143 0.09309
Ge16 -0.01462 -0.00293 0.00198
Ba1 -0.00005 -0.00023 -0.00193
Ba2 -0.00008 -0.00005 0.00527

Ba1 moved by 0.00555 0.00140 0.01387
Ti1 -0.00071 0.00171 0.00003
Ti2 0.00064 0.00083 0.00074
Ti3 -0.00015 0.00021 -0.00163
Ti4 0.00067 -0.00143 0.00083
Ti5 0.00096 0.00183 0.00695
Ti6 -0.00057 0.00082 0.00063
Ti7 -0.00042 0.00078 -0.00297
Ti8 -0.00070 -0.00141 0.00098
Ge1 -0.00393 -0.00094 0.00389
Ge2 0.00002 0.00002 -0.00063
Ge3 0.00742 0.00008 0.00965
Ge4 -0.00293 0.00148 0.00237
Ge5 0.00012 -0.00087 -0.00027
Ge6 -0.00002 0.00027 -0.00051
Ge7 0.00026 -0.00043 0.00080
Ge8 -0.00010 0.00049 -0.00022
Ge9 0.00611 -0.00095 0.00643
Ge10 -0.00001 -0.00038 -0.00043
Ge11 -0.00647 0.00008 0.00705
Ge12 0.01853 0.00144 0.01263
Ge13 0.00044 -0.00088 0.00012
Ge14 0.00003 0.00054 -0.00141
Ge15 0.00005 -0.00065 -0.00043
Ge16 0.00000 0.00049 -0.00018
Ba1 -0.02669 -0.00288 -0.05138
Ba2 0.00747 -0.00023 0.00697

Ba1 moved by -0.00555 -0.00140 -0.01387
Ti1 0.00069 0.00184 -0.00067
Ti2 0.00081 0.00098 0.00105
Ti3 0.00016 -0.00001 -0.00423
Ti4 0.00036 -0.00141 0.00051
Ti5 -0.00100 0.00138 -0.00565
Ti6 -0.00088 0.00097 0.00115
Ti7 0.00042 0.00078 0.00347
Ti8 -0.00032 -0.00140 0.00036
Ge1 0.00454 -0.00128 -0.00292
Ge2 -0.00002 0.00002 -0.00064
Ge3 -0.00715 -0.00047 -0.00743
Ge4 0.00101 -0.00067 -0.00621
Ge5 0.00027 -0.00063 0.00077
Ge6 0.00002 0.00025 -0.00039
Ge7 -0.00026 -0.00046 0.00135
Ge8 0.00095 0.00048 -0.00042
Ge9 -0.00695 -0.00126 -0.00577
Ge10 0.00001 -0.00041 -0.00068
Ge11 0.00630 -0.00048 -0.00516
Ge12 -0.01728 -0.00070 -0.01681
Ge13 -0.00081 -0.00062 0.00041
Ge14 -0.00003 0.00057 -0.00114
Ge15 -0.00005 -0.00064 0.00078
Ge16 -0.00085 0.00049 -0.00046
Ba1 0.02741 0.00255 0.04678
Ba2 -0.00734 0.00017 0.00194

Ba2 moved by 0.00555 0.00140 0.01387
Ti1 -0.00010 0.00179 -0.00174
Ti2 -0.00039 0.00106 0.00074
Ti3 0.00173 0.00032 0.00247
Ti4 0.00065 -0.00142 0.00069
Ti5 -0.00018 0.00176 0.00244
Ti6 0.00053 0.00105 0.00059
Ti7 0.00098 0.00097 -0.00043
Ti8 -0.00047 -0.00140 0.00040
Ge1 -0.00030 -0.00130 0.00015
Ge2 -0.00005 0.00002 0.00013
Ge3 -0.00297 0.00093 0.00760
Ge4 0.00528 0.00083 0.00579
Ge5 -0.00263 -0.00056 0.00353
Ge6 -0.00003 0.00023 -0.00066
Ge7 -0.00009 -0.00043 0.00073
Ge8 0.00042 0.00045 -0.00088
Ge9 0.00099 -0.00132 0.00018
Ge10 0.00003 -0.00036 -0.00019
Ge11 0.02036 0.00095 0.01877
Ge12 -0.00490 0.00084 0.00374
Ge13 0.00378 -0.00055 0.00566
Ge14 -0.00014 0.00050 -0.00084
Ge15 0.00008 -0.00066 -0.00061
Ge16 -0.00047 0.00045 -0.00077
Ba1 0.00734 -0.00038 -0.00003
Ba2 -0.02946 -0.00375 -0.04746

Ba2 moved by -0.00555 -0.00140 -0.01387
Ti1 0.00009 0.00177 0.00125
Ti2 0.00184 0.00076 0.00103
Ti3 -0.00164 -0.00011 -0.00818
Ti4 0.00037 -0.00142 0.00069
Ti5 0.00020 0.00145 -0.00103
Ti6 -0.00196 0.00075 0.00119
Ti7 -0.00093 0.00059 0.00115
Ti8 -0.00055 -0.00142 0.00098
Ge1 0.00084 -0.00090 0.00087
Ge2 0.00004 0.00001 -0.00141
Ge3 0.00288 -0.00133 -0.00587
Ge4 -0.00747 -0.00004 -0.01006
Ge5 0.00291 -0.00093 -0.00291
Ge6 0.00003 0.00029 -0.00024
Ge7 0.00009 -0.00047 0.00140
Ge8 0.00039 0.00053 0.00026
Ge9 -0.00157 -0.00089 0.00083
Ge10 -0.00002 -0.00043 -0.00092
Ge11 -0.01955 -0.00128 -0.01661
Ge12 0.00701 -0.00004 -0.00772
Ge13 -0.00394 -0.00094 -0.00476
Ge14 0.00014 0.00062 -0.00172
Ge15 -0.00008 -0.00063 0.00097
Ge16 -0.00034 0.00053 0.00014
Ba1 -0.00748 -0.00001 -0.00505
Ba2 0.02869 0.00359 0.05575
```

### The modes' shifts

Each relaxed mode's eigenvector was applied to the two cells' dynamical matrices, which gives its frequency in each to first order and keeps the modes paired. The bulk modulus from the two cells is 2.1480/0.02400 = 89.5 GPa. For the highest mode the slope is (320.84 − 311.66)/2.1480 = 4.27 cm⁻¹ per GPa, and its Grüneisen parameter, the modulus times the slope over the frequency, is 89.5 × 4.27/316.3 = 1.21. An error bar is half the difference between the slopes from squeezing and from stretching, so it holds both the noise and the curvature.

| cm⁻¹ | Symmetry | Squeezed | Stretched | Slope (cm⁻¹ per GPa) | Grüneisen parameter | Kinetic energy and motion |
| --- | --- | --- | --- | --- | --- | --- |
| 38.86 | B2 | 40.74 | 37.07 | 1.71 ± 0.01 | 3.94 | Ge 59%, Ba 26%, Ti 16% |
| 41.59 | B1 | 42.27 | 40.93 | 0.63 ± 0.01 | 1.35 | Ge 64%, Ba 20%, Ti 16% |
| 46.15 | B1 | 47.24 | 45.07 | 1.01 ± 0.02 | 1.96 | Ge 63%, Ti 24% |
| 51.31 | B2 | 52.45 | 50.21 | 1.04 ± 0.02 | 1.82 | Ba 48%, Ge 38% |
| 60.36 | B1 | 61.99 | 58.80 | 1.48 ± 0.01 | 2.20 | Ge 78% |
| 70.20 | B1 | 71.39 | 69.04 | 1.10 ± 0.02 | 1.40 | Ge 74%, Ti 24% |
| 73.74 | A1 | 76.36 | 71.17 | 2.42 ± 0.05 | 2.93 | Ba 57%, Ge 33% |
| 75.10 | B2 | 76.59 | 73.62 | 1.39 ± 0.04 | 1.65 | Ba 46%, Ge 40% |
| 79.16 | A1 | 81.39 | 76.98 | 2.05 ± 0.04 | 2.32 | Ba 64%, Ge 27% |
| 85.28 | B2 | 87.11 | 83.50 | 1.68 ± 0.03 | 1.76 | Ba 55%, Ge 33% |
| 86.37 | A1 | 87.72 | 85.02 | 1.26 ± 0.04 | 1.30 | Ge 62%, Ba 28% |
| 87.85 | B1 | 89.70 | 86.06 | 1.69 ± 0.02 | 1.72 | Ge 67%, Ba 28% |
| 96.12 | B1 | 97.41 | 94.86 | 1.19 ± 0.03 | 1.11 | Ge 61%, Ba 30% |
| 97.76 | A1 | 99.10 | 96.45 | 1.24 ± 0.03 | 1.13 | Ge 80% |
| 99.51 | B2 | 101.62 | 97.44 | 1.95 ± 0.04 | 1.75 | Ge 86% |
| 101.34 | B1 | 103.02 | 99.67 | 1.56 ± 0.04 | 1.38 | Ge 67%, Ti 22% |
| 113.97 | A2 | 116.36 | 111.64 | 2.20 ± 0.04 | 1.73 | Ge 100% |
| 116.82 | B1 | 118.85 | 114.82 | 1.88 ± 0.05 | 1.44 | Ge 89% |
| 118.85 | A2 | 121.06 | 116.69 | 2.03 ± 0.04 | 1.53 | Ge 100% |
| 122.53 | A1 | 125.69 | 119.42 | 2.92 ± 0.07 | 2.13 | Ge 82% |
| 130.73 | A1 | 132.64 | 128.81 | 1.78 ± 0.06 | 1.22 | Ge 77%, Ti 20% |
| 132.83 | B1 | 134.70 | 130.98 | 1.73 ± 0.05 | 1.17 | Ge 71%, Ti 19% |
| 137.10 | B1 | 139.36 | 134.84 | 2.11 ± 0.06 | 1.38 | Ge 70%, Ba 19% |
| 137.87 | A1 | 140.25 | 135.51 | 2.21 ± 0.06 | 1.43 | Ge 82%, Ti 16% |
| 144.04 | B2 | 146.86 | 141.24 | 2.61 ± 0.07 | 1.62 | Ti 51%, Ge 49% |
| 144.88 | B1 | 147.51 | 142.29 | 2.43 ± 0.06 | 1.50 | Ge 61%, Ba 34% |
| 147.51 | A1 | 149.83 | 145.21 | 2.15 ± 0.05 | 1.30 | Ge 89% |
| 151.39 | A1 | 153.95 | 148.85 | 2.37 ± 0.06 | 1.40 | Ge 87% |
| 166.22 | B2 | 169.64 | 162.86 | 3.16 ± 0.07 | 1.70 | Ge 75%, Ti 25% |
| 166.37 | A1 | 168.59 | 164.16 | 2.06 ± 0.06 | 1.11 | Ge 83%, Ti 17% |
| 170.60 | B2 | 174.05 | 167.20 | 3.19 ± 0.07 | 1.67 | Ge 74%, Ti 26% |
| 173.38 | A1 | 176.36 | 170.45 | 2.75 ± 0.06 | 1.42 | Ge 96% |
| 173.69 | B1 | 176.65 | 170.77 | 2.74 ± 0.06 | 1.41 | Ge 66%, Ti 33% |
| 175.87 | A2 | 178.93 | 172.86 | 2.83 ± 0.06 | 1.44 | Ge 86%; stretches Ge–Ge |
| 176.72 | B2 | 179.90 | 173.58 | 2.94 ± 0.07 | 1.49 | Ge 69%, Ti 30%; stretches Ge–Ge |
| 182.17 | A1 | 184.21 | 180.14 | 1.90 ± 0.05 | 0.93 | Ge 88%; stretches Ge–Ge |
| 184.55 | A1 | 186.97 | 182.14 | 2.25 ± 0.06 | 1.09 | Ge 91% |
| 186.14 | B2 | 189.25 | 183.07 | 2.87 ± 0.07 | 1.38 | Ge 72%, Ti 28%; stretches Ge–Ge |
| 187.61 | A1 | 190.16 | 185.08 | 2.37 ± 0.06 | 1.13 | Ge 77%, Ti 22%; stretches Ge–Ge |
| 191.73 | B1 | 194.44 | 189.06 | 2.50 ± 0.06 | 1.17 | Ge 96% |
| 200.73 | B1 | 204.12 | 197.41 | 3.13 ± 0.06 | 1.39 | Ge 95%; stretches Ge–Ge |
| 203.89 | B1 | 207.07 | 200.76 | 2.94 ± 0.07 | 1.29 | Ge 93% |
| 204.05 | A1 | 207.18 | 200.94 | 2.91 ± 0.07 | 1.27 | Ge 91%; stretches Ge–Ge |
| 206.45 | B2 | 210.53 | 202.37 | 3.80 ± 0.11 | 1.65 | Ti 97%; stretches Ti–Ge |
| 208.18 | A2 | 212.58 | 203.73 | 4.12 ± 0.15 | 1.77 | Ti 95%; stretches Ti–Ge |
| 209.71 | B1 | 213.30 | 206.16 | 3.33 ± 0.08 | 1.42 | Ge 94%; stretches Ge–Ge and Ti–Ge |
| 213.72 | A1 | 216.71 | 210.74 | 2.78 ± 0.08 | 1.17 | Ge 80%, Ti 20% |
| 215.55 | A1 | 219.02 | 212.11 | 3.22 ± 0.08 | 1.34 | Ge 88%; stretches Ge–Ge and Ti–Ge |
| 216.77 | B2 | 221.52 | 212.10 | 4.38 ± 0.10 | 1.81 | Ge 84%, Ti 16%; stretches Ge–Ge |
| 220.41 | B1 | 224.91 | 215.95 | 4.17 ± 0.11 | 1.69 | Ge 99%; stretches Ge–Ge |
| 222.74 | B2 | 227.53 | 218.02 | 4.43 ± 0.10 | 1.78 | Ge 74%, Ti 26%; stretches Ge–Ge and Ti–Ge |
| 224.29 | A2 | 228.29 | 220.33 | 3.70 ± 0.09 | 1.48 | Ge 99%; stretches Ge–Ge |
| 226.26 | A2 | 230.06 | 222.49 | 3.53 ± 0.09 | 1.39 | Ge 98%; stretches Ge–Ge and Ti–Ge |
| 232.27 | B2 | 236.44 | 228.14 | 3.86 ± 0.10 | 1.49 | Ge 97%; stretches Ge–Ge and Ti–Ge |
| 233.57 | A1 | 238.06 | 229.12 | 4.16 ± 0.11 | 1.60 | Ti 83%, Ge 17%; stretches Ti–Ge |
| 235.18 | A2 | 240.21 | 230.20 | 4.66 ± 0.11 | 1.77 | Ti 88%; stretches Ti–Ge |
| 236.76 | A1 | 239.75 | 233.77 | 2.79 ± 0.09 | 1.05 | Ti 67%, Ge 33%; stretches Ti–Ge |
| 237.70 | B1 | 242.32 | 233.12 | 4.28 ± 0.10 | 1.61 | Ti 72%, Ge 28%; stretches Ti–Ge |
| 239.16 | B1 | 243.54 | 234.81 | 4.06 ± 0.10 | 1.52 | Ti 78%, Ge 21%; stretches Ti–Ge |
| 242.65 | B1 | 247.00 | 238.33 | 4.03 ± 0.11 | 1.49 | Ti 76%, Ge 24%; stretches Ti–Ge |
| 245.96 | A1 | 250.89 | 241.08 | 4.57 ± 0.11 | 1.66 | Ti 70%, Ge 30%; stretches Ti–Ge |
| 248.20 | A1 | 252.71 | 243.71 | 4.19 ± 0.11 | 1.51 | Ti 92%; stretches Ti–Ge |
| 252.03 | A1 | 255.61 | 248.48 | 3.32 ± 0.09 | 1.18 | Ti 58%, Ge 42%; stretches Ti–Ge |
| 258.27 | B2 | 263.50 | 253.07 | 4.86 ± 0.13 | 1.68 | Ti 63%, Ge 37%; stretches Ti–Ge |
| 258.51 | A1 | 262.15 | 254.88 | 3.39 ± 0.09 | 1.17 | Ti 54%, Ge 46%; stretches Ti–Ge |
| 258.54 | B1 | 262.62 | 254.50 | 3.78 ± 0.10 | 1.31 | Ti 62%, Ge 38%; stretches Ti–Ge |
| 263.22 | B1 | 267.45 | 259.00 | 3.93 ± 0.10 | 1.34 | Ti 68%, Ge 32%; stretches Ti–Ge |
| 266.12 | B1 | 271.22 | 261.07 | 4.73 ± 0.12 | 1.59 | Ti 73%, Ge 27%; stretches Ti–Ge |
| 266.64 | B2 | 271.73 | 261.56 | 4.74 ± 0.13 | 1.59 | Ti 57%, Ge 43%; stretches Ti–Ge |
| 269.83 | B2 | 274.99 | 264.71 | 4.78 ± 0.12 | 1.59 | Ti 51%, Ge 49%; stretches Ti–Ge |
| 271.35 | B1 | 276.23 | 266.51 | 4.53 ± 0.12 | 1.49 | Ti 75%, Ge 25%; stretches Ti–Ge |
| 281.16 | B1 | 286.21 | 276.16 | 4.68 ± 0.12 | 1.49 | Ti 67%, Ge 33%; stretches Ti–Ge |
| 284.78 | B2 | 289.55 | 280.03 | 4.43 ± 0.13 | 1.39 | Ge 54%, Ti 46%; stretches Ti–Ge |
| 285.56 | A1 | 291.15 | 280.01 | 5.18 ± 0.13 | 1.63 | Ti 84%, Ge 16%; stretches Ti–Ge |
| 316.25 | A1 | 320.84 | 311.66 | 4.27 ± 0.13 | 1.21 | Ti 68%, Ge 32%; stretches Ti–Ge |

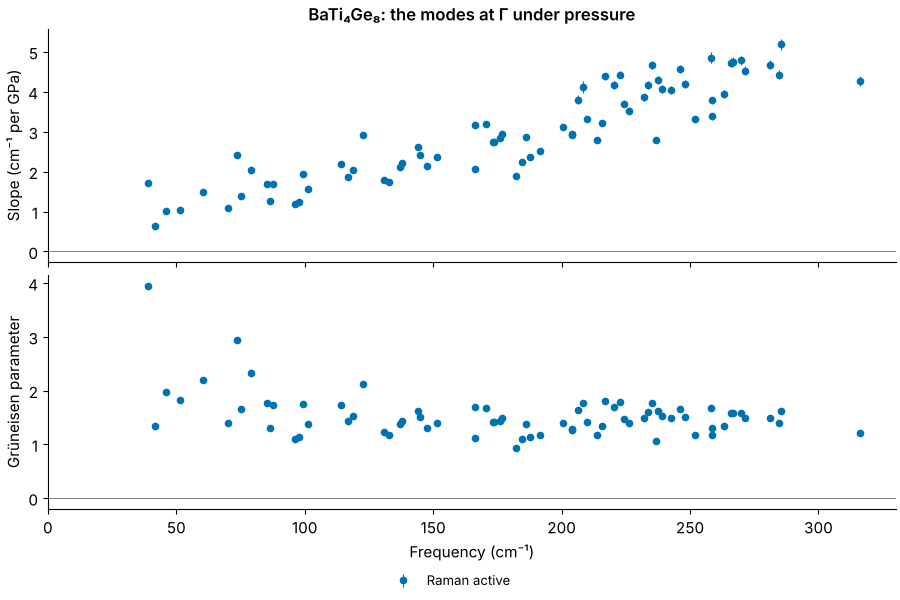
The slope with pressure (top) and the Grüneisen parameter (bottom) of each mode at Γ of polymorph S1 of BaTi4Ge8. An error bar is half the difference between the slopes from squeezing and from stretching.

The error bars are numerical, and rounded up. They leave out the functional's own error, which is usually the larger, and all effects of temperature.

```
Our DFT code, r²SCAN+rVV10, the stress and forces of a strained cell: 26 atoms (Amm2 at rest), 11×6×3 k-points, 500 eV, 14 s (median of 12 runs) on one NVIDIA H100 GPU
Our DFT code, r²SCAN+rVV10, the forces in the squeezed cell: 26 atoms (Amm2 at rest), 10×5×2 k-points, 500 eV, 5 s (median of 53 runs) on one NVIDIA H100 GPU
Our DFT code, r²SCAN+rVV10, the forces in the stretched cell: 26 atoms (Amm2 at rest), 10×5×2 k-points, 500 eV, 5 s (median of 53 runs) on one NVIDIA H100 GPU
```

## Surface energies, cleavage and equilibrium shape of BaTi₄Ge₈, polymorph S1

### Set-up

The slabs are cut from polymorph S1, as DFT relaxed it. Miller indices refer to the conventional Amm2 cell with a = 7.243, b = 3.673 and c = 36.081 Å, α = 90.0°, β = 90.0° and γ = 90.0°.

A face's energy γ is what it costs to make a unit of its area, found from a slab with two faces: γ = (E_slab − N e_crystal)/2A, where the slab has N atoms and A is the area of one side. It sets which faces a crystal shows, where it cleaves, and how much small particles or thin films pay for their surface.

The many faces and cuts are ranked first in PET-MAD, an open machine-learned potential trained on r²SCAN, with the D3 dispersion correction added. The faces tried are the lattice's densest planes and those whose planes of atoms lie furthest apart. Each is cut between every two planes of atoms, through a plane whose atoms can be shared between the two sides, and along the path that breaks the weakest bonds, which needn't be flat. Every slab has the crystal's own composition. The lowest cuts are relaxed with their middle held, first in their own symmetry and then after a random shake of 0.1 Å.

### The ranking in PET-MAD

| Face | Spacing of lattice planes (Å) | Widest empty space between planes of atoms (Å) | Faces of its kind, with their opposites |
| --- | --- | --- | --- |
| (001) | 18.04 | 2.08 | 2 |
| (100) | 7.24 | 1.36 | 2 |
| (102) | 6.72 | 0.75 | 4 |
| (104) | 5.65 | 0.55 | 4 |
| (106) | 4.63 | 0.71 | 4 |
| (108) | 3.83 | 0.41 | 4 |
| (011) | 3.65 | 0.43 | 4 |
| (101) | 3.55 | 0.38 | 4 |
| (013) | 3.51 | 0.55 | 4 |
| (015) | 3.27 | 0.78 | 4 |
| (010) | 1.84 | 1.84 | 2 |
| (0 1 15) | 2.01 | 1.01 | 4 |

For the cuts that were relaxed the program returned the following, with energies in J/m². Each relaxation has at most 90 steps, and a shake is kept only if it gains over 0.02 J/m² and 4%. A result is rejected if an atom moves over 3 Å, atoms come too close, the slab swells by 2.4 Å or its surface energy falls below −0.03 J/m², which may also drop a real reconstruction. Broken bonds are counted for one surface cell, whose area is given. A bond's cutoff is put in the widest gap among that pair's distances in the crystal, between 1.15 and 1.4 times the shortest, which gives 4.68 Å for Ba–Ba, 4.16 Å for Ba–Ge, 3.06 Å for Ge–Ge, 3.24 Å for Ge–Ti and 4.09 Å for Ti–Ti.

| Face | Atoms | Area (Å²) | Like sides | Broken bonds | Largest move (Å) | As cut | Relaxed | Shaken |
| --- | --- | --- | --- | --- | --- | --- | --- | --- |
| (001) | 26 | 26.6 | no | 8 Ba–Ge, 2 Ba–Ba | 0.23 | 0.820 | 0.777 | 0.777 |
| (001) | 52 | 53.2 | no | 4 Ba–Ba, 18 Ba–Ge | 0.63 | 0.953 | 0.890 | 0.890 |
| (001) | 52 | 53.2 | no | 18 Ba–Ge, 4 Ba–Ba | 0.45 | 0.949 | 0.899 | 0.899 |
| (001) | 52 | 53.2 | no | 2 Ba–Ba, 18 Ba–Ge | 1.19 | 1.100 | 0.968 | 0.968 |
| (013) | 78 | 136.6 | no | 10 Ge–Ge, 8 Ba–Ge, 20 Ge–Ti, 14 Ti–Ti, 2 Ba–Ba | 0.95 | 1.583 | 1.372 | 1.372 |
| (011) | 78 | 131.4 | no | 10 Ge–Ge, 8 Ba–Ge, 20 Ge–Ti, 14 Ti–Ti, 2 Ba–Ba | 0.83 | 1.625 | 1.380 | 1.368 |
| (011) | 78 | 131.4 | no | 8 Ba–Ge, 4 Ba–Ba, 20 Ge–Ti, 10 Ge–Ge, 14 Ti–Ti | 0.52 | 1.604 | 1.394 | 1.376 |
| (015) | 78 | 146.6 | no | 10 Ge–Ge, 23 Ge–Ti, 11 Ba–Ge, 14 Ti–Ti, 2 Ba–Ba | 1.06 | 1.613 | 1.418 | 1.418 |
| (015) | 78 | 146.6 | no | 23 Ge–Ti, 10 Ge–Ge, 11 Ba–Ge, 14 Ti–Ti, 2 Ba–Ba | 1.09 | 1.627 | 1.418 | 1.418 |
| (010) | 130 | 261.4 | yes | 20 Ge–Ge, 40 Ge–Ti, 28 Ti–Ti, 16 Ba–Ge, 4 Ba–Ba | 0.70 | 1.671 | 1.420 | 1.401 |
| (013) | 78 | 136.6 | no | 20 Ge–Ti, 12 Ba–Ge, 10 Ge–Ge, 14 Ti–Ti, 2 Ba–Ba | 0.72 | 1.664 | 1.420 | 1.420 |
| (011) | 156 | 262.7 | no | 6 Ba–Ba, 18 Ba–Ge, 40 Ge–Ti, 20 Ge–Ge, 28 Ti–Ti | 0.84 | 1.663 | 1.421 | 1.412 |
| (011) | 156 | 262.7 | no | 18 Ba–Ge, 6 Ba–Ba, 40 Ge–Ti, 20 Ge–Ge, 28 Ti–Ti | 1.46 | 1.663 | 1.431 | 1.427 |
| (015) | 78 | 146.6 | no | 22 Ge–Ti, 10 Ge–Ge, 10 Ba–Ge, 14 Ti–Ti, 2 Ba–Ba | 1.04 | 1.642 | 1.432 | 1.417 |
| (015) | 78 | 146.6 | no | 24 Ge–Ti, 10 Ge–Ge, 10 Ba–Ge, 14 Ti–Ti, 2 Ba–Ba | 1.04 | 1.666 | 1.450 | 1.434 |
| (0 1 15) | 130 | 238.5 | no | 46 Ge–Ti, 10 Ge–Ge, 18 Ti–Ti, 20 Ba–Ge, 4 Ba–Ba | 0.43 | 1.646 | 1.470 | 1.470 |
| (013) | 156 | 273.3 | no | 46 Ge–Ti, 30 Ti–Ti, 20 Ge–Ge, 16 Ba–Ge, 4 Ba–Ba | 1.02 | 1.726 | 1.476 | 1.459 |
| (013) | 156 | 273.3 | no | 46 Ge–Ti, 28 Ti–Ti, 20 Ge–Ge, 16 Ba–Ge, 4 Ba–Ba | 1.13 | 1.727 | 1.478 | 1.462 |
| (013) | 78 | 136.6 | no | 22 Ge–Ti, 14 Ti–Ti, 10 Ge–Ge, 8 Ba–Ge, 2 Ba–Ba | 1.14 | 1.700 | 1.481 | 1.461 |
| (104) | 78 | 85.0 | no | 3 Ge–Ge, 9 Ba–Ge, 13 Ge–Ti, 8 Ti–Ti, 1 Ba–Ba | 0.50 | 1.692 | 1.486 | 1.486 |
| (0 1 15) | 130 | 238.5 | no | 10 Ge–Ge, 46 Ge–Ti, 18 Ti–Ti, 20 Ba–Ge, 4 Ba–Ba | 0.46 | 1.667 | 1.490 | 1.490 |
| (015) | 78 | 146.6 | no | 20 Ge–Ti, 20 Ba–Ge, 10 Ge–Ge, 14 Ti–Ti, 4 Ba–Ba | 0.93 | 1.690 | 1.511 | 1.511 |
| (104) | 78 | 85.0 | no | 16 Ge–Ti, 4 Ge–Ge, 8 Ti–Ti, 4 Ba–Ge, 1 Ba–Ba | 0.36 | 1.665 | 1.529 | 1.529 |
| (104) | 156 | 170.0 | no | 31 Ge–Ti, 10 Ge–Ge, 9 Ba–Ge, 16 Ti–Ti, 2 Ba–Ba | 0.42 | 1.699 | 1.531 | 1.531 |
| (106) | 78 | 103.7 | no | 3 Ge–Ge, 9 Ba–Ge, 19 Ge–Ti, 1 Ba–Ba, 8 Ti–Ti | 0.37 | 1.712 | 1.547 | 1.547 |
| (104) | 156 | 170.0 | no | 12 Ge–Ge, 34 Ge–Ti, 16 Ti–Ti, 8 Ba–Ge, 2 Ba–Ba | 0.55 | 1.710 | 1.552 | 1.552 |
| (106) | 78 | 103.7 | no | 9 Ba–Ge, 3 Ge–Ge, 20 Ge–Ti, 8 Ti–Ti, 1 Ba–Ba | 0.65 | 1.752 | 1.556 | 1.556 |
| (108) | 78 | 125.4 | no | 4 Ge–Ge, 23 Ge–Ti, 14 Ba–Ge, 10 Ti–Ti, 1 Ba–Ba | 0.37 | 1.714 | 1.561 | 1.561 |
| (106) | 156 | 207.5 | no | 40 Ge–Ti, 8 Ge–Ge, 18 Ba–Ge, 2 Ba–Ba, 16 Ti–Ti | 0.66 | 1.755 | 1.567 | 1.568 |
| (102) | 104 | 142.8 | no | 28 Ge–Ti, 16 Ti–Ti, 8 Ge–Ge, 8 Ba–Ge, 2 Ba–Ba | 0.44 | 1.794 | 1.568 | 1.568 |
| (102) | 52 | 71.4 | no | 14 Ge–Ti, 8 Ti–Ti, 4 Ge–Ge, 4 Ba–Ge, 1 Ba–Ba | 0.44 | 1.794 | 1.568 | 1.568 |
| (106) | 78 | 103.7 | no | 7 Ge–Ge, 11 Ba–Ge, 15 Ge–Ti, 1 Ba–Ba, 8 Ti–Ti | 0.51 | 1.760 | 1.579 | 1.579 |
| (108) | 156 | 250.8 | no | 11 Ge–Ge, 24 Ba–Ge, 47 Ge–Ti, 20 Ti–Ti, 2 Ba–Ba | 1.78 | 1.756 | 1.581 | 1.581 |
| (102) | 52 | 71.4 | no | 14 Ge–Ti, 6 Ti–Ti, 4 Ge–Ge, 4 Ba–Ge, 1 Ba–Ba | 0.46 | 1.729 | 1.586 | 1.586 |
| (108) | 156 | 250.8 | no | 11 Ge–Ge, 48 Ge–Ti, 24 Ba–Ge, 20 Ti–Ti, 2 Ba–Ba | 1.65 | 1.771 | 1.592 | 1.592 |
| (108) | 156 | 250.8 | no | 11 Ge–Ge, 24 Ba–Ge, 47 Ge–Ti, 20 Ti–Ti, 2 Ba–Ba | 0.53 | 1.756 | 1.598 | 1.598 |
| (102) | 52 | 71.4 | no | 6 Ti–Ti, 13 Ge–Ti, 2 Ge–Ge, 6 Ba–Ge, 1 Ba–Ba | 0.72 | 1.833 | 1.631 | 1.631 |
| (101) | 156 | 270.4 | no | 52 Ge–Ti, 19 Ge–Ge, 20 Ba–Ge, 24 Ti–Ti, 4 Ba–Ba | 2.31 | 1.874 | 1.638 | 1.638 |
| (102) | 52 | 71.4 | no | 4 Ge–Ge, 13 Ge–Ti, 6 Ba–Ge, 1 Ba–Ba, 6 Ti–Ti | 0.70 | 1.808 | 1.640 | 1.640 |
| (104) | 78 | 85.0 | no | 6 Ti–Ti, 13 Ge–Ti, 2 Ge–Ge, 14 Ba–Ge, 1 Ba–Ba | 0.72 | 1.842 | 1.667 | 1.667 |
| (100) | 52 | 66.3 | no | 4 Ge–Ge, 4 Ba–Ge, 14 Ge–Ti, 6 Ti–Ti, 1 Ba–Ba | 0.47 | 1.877 | 1.700 | 1.700 |
| (100) | 52 | 66.3 | no | 14 Ge–Ti, 6 Ti–Ti, 3 Ge–Ge, 5 Ba–Ge, 1 Ba–Ba | 0.88 | 1.907 | 1.725 | 1.725 |
| (100) | 104 | 132.5 | no | 7 Ge–Ge, 10 Ba–Ge, 26 Ge–Ti, 12 Ti–Ti, 2 Ba–Ba | 0.51 | 1.902 | 1.731 | 1.731 |
| (101) | 78 | 135.2 | no | 8 Ge–Ge, 8 Ba–Ge, 28 Ge–Ti, 12 Ti–Ti, 2 Ba–Ba | 0.49 | 1.833 | 1.735 | 1.735 |
| (100) | 52 | 66.3 | no | 13 Ge–Ti, 6 Ti–Ti, 2 Ge–Ge, 6 Ba–Ge, 1 Ba–Ba | 0.58 | 1.888 | 1.740 | 1.740 |
| (101) | 78 | 135.2 | no | 27 Ge–Ti, 7 Ge–Ge, 10 Ba–Ge, 12 Ti–Ti, 2 Ba–Ba | 0.86 | 1.871 | 1.743 | 1.696 |
| (101) | 78 | 135.2 | no | 27 Ge–Ti, 12 Ti–Ti, 7 Ge–Ge, 9 Ba–Ge, 2 Ba–Ba | 0.49 | 1.852 | 1.747 | 1.747 |
| (100) | 52 | 66.3 | no | 13 Ge–Ti, 5 Ba–Ge, 4 Ge–Ge, 6 Ti–Ti, 1 Ba–Ba | 0.45 | 1.910 | 1.750 | 1.750 |
| (101) | 78 | 135.2 | no | 12 Ti–Ti, 26 Ge–Ti, 4 Ge–Ge, 12 Ba–Ge, 2 Ba–Ba | 0.69 | 1.894 | 1.783 | 1.783 |

A face's best cut is its lowest, though a tie within 5% goes to one with like sides, and then to the one with fewest atoms.

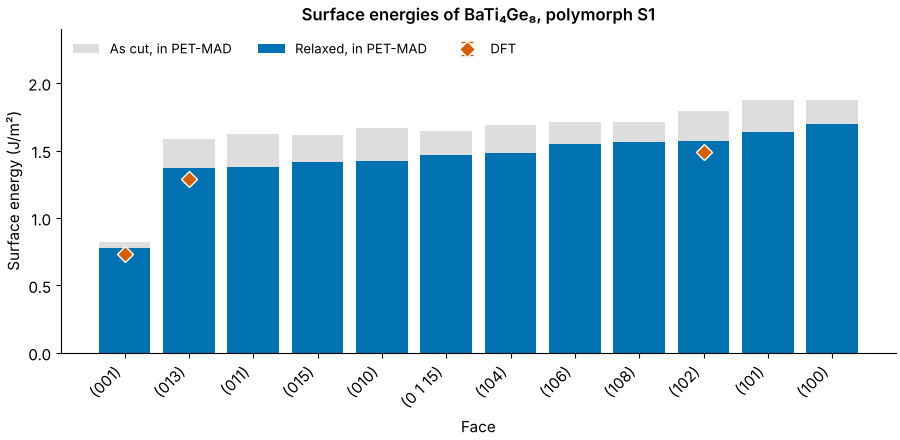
The energy of each face's best cut, before and after relaxing in PET-MAD, and in DFT for the faces that were run there, with their numerical errors where those are larger than the markers.

### The equilibrium shape

By Wulff's construction, the shape of least surface energy for its volume has each face at a distance from the centre in proportion to its γ. A face whose plane lies outside the others' doesn't appear. Where a slab's sides differ, both get their mean energy.

| Face | γ (J/m²) | Share of the area |
| --- | --- | --- |
| (001) | 0.777 | 39% |
| (013) | 1.372 | 21% |
| (011) | 1.380 | 10% |
| (015) | 1.418 | under 1% |
| (010) | 1.420 | none |
| (0 1 15) | 1.470 | none |
| (104) | 1.486 | 10% |
| (106) | 1.547 | none |
| (108) | 1.561 | none |
| (102) | 1.568 | 16% |
| (101) | 1.638 | 3% |
| (100) | 1.700 | none |

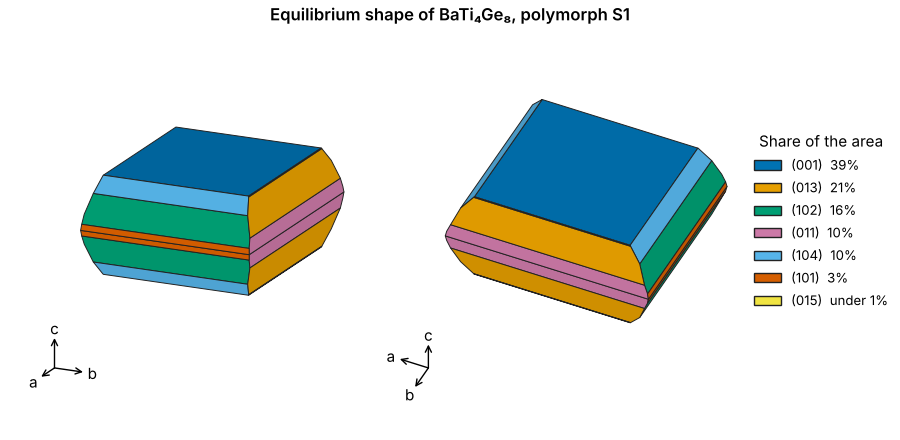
The equilibrium shape by Wulff's construction from PET-MAD's surface energies, seen from two directions. Faces that symmetry makes equal share a colour with their opposites, and the arrows are the cell's edges.

The mean over the area is Σ share × γ = 1.192 J/m², and the faces' spread about it is 29% of that. With the distances in units of γ, the shape has an area of 31.2 and a volume of 12.39, so its shape factor A/V^(2/3) is 5.83, against (36π)^(1/3) = 4.84 for a sphere. The crystal has 18.46 Å³ an atom, so a particle whose volume is that of a cube of side L has a surface energy per atom of 74.38 meV/Å² × 5.83 × 18.46 Å³/L, which is 160 meV for 5 nm, 40 meV for 20 nm and 8 meV for 100 nm.

### Slabs in DFT

The faces (001), (013) and (102) are calculated in r²SCAN+rVV10, in VASP with a 600 eV cutoff. As it is calculated here, without spin or U, the crystal is a metal, so its levels are smeared by a Gaussian of 0.1 eV, and the energies used are energy(sigma->0). Each run starts from PET-MAD's slab. After each DFT point, the next geometry is the least of PET-MAD's energy with its slope corrected to DFT's forces, within 0.2 Å.

#### The (001) face

The slab has 26 atoms in 1 repeat of the crystal, and as cut is 16.7 Å thick between its outermost atoms, with 15.8 Å of vacuum. Its surface cell is 3.673 by 7.243 Å at 90.0°, with an area of 26.61 Å², and its k-mesh is 13×7×1. The cut breaks 8 Ba–Ge bonds and 2 Ba–Ba bonds in each surface cell. Its two sides differ, so a dipole correction is applied, and the energy is the mean of the two. The 12 atoms nearest the middle are held.

The crystal itself is calculated first, in a cell with the same surface vectors and a 13×7×3 mesh, so that errors of the mesh cancel. VASP printed:

```
  FREE ENERGIE OF THE ION-ELECTRON SYSTEM (eV)
  ---------------------------------------------------
  free  energy   TOTEN  =      -401.97056815 eV

  energy  without entropy=     -401.92528274  energy(sigma->0) =     -401.94792544

 POSITION                                       TOTAL-FORCE (eV/Angst)
 -----------------------------------------------------------------------------------
      1.83670      3.62172      3.11061        -0.000000     -0.000000     -0.003359
      3.67340      5.41805     14.09686         0.000000      0.006814      0.001642
      1.83670      3.62172     12.17344         0.000000     -0.000000     -0.007102
      1.83670      5.43837     17.00247        -0.000000      0.006412      0.074585
      1.83670      0.00000      3.04436        -0.000000     -0.000000      0.044219
      3.67340      1.82539     14.09686        -0.000000     -0.006814      0.001642
      1.83670      0.00000     11.95329         0.000000     -0.000000      0.035868
      1.83670      1.80506     17.00247         0.000000     -0.006412      0.074585
      3.67340      5.45877      3.91459        -0.000000      0.044704     -0.016144
      1.83670      3.62172     14.68078        -0.000000     -0.000000      0.020638
      1.83670      4.97780      9.81596        -0.000000     -0.032073     -0.031019
      1.83670      5.95096      5.54990        -0.000000      0.032762      0.024697
      3.67340      5.40655     11.48051        -0.000000      0.002551      0.006505
      3.67340      3.62172     16.40659        -0.000000     -0.000000     -0.001184
      3.67340      3.62172      1.08540         0.000000     -0.000000     -0.098212
      1.83670      5.43274      1.03819         0.000000     -0.031291      0.024449
      3.67340      1.78467      3.91459        -0.000000     -0.044704     -0.016144
      1.83670      0.00000     14.51621        -0.000000     -0.000000     -0.015861
      1.83670      2.26564      9.81596         0.000000      0.032073     -0.031019
      1.83670      1.29248      5.54990        -0.000000     -0.032762      0.024697
      3.67340      1.83688     11.48051        -0.000000     -0.002551      0.006505
      3.67340      0.00000     16.30785        -0.000000     -0.000000     -0.051710
      3.67340      0.00000      1.04737        -0.000000     -0.000000     -0.054457
      1.83670      1.81070      1.03819        -0.000000      0.031291      0.024449
      3.67340      3.62172      7.00517        -0.000000     -0.000000     -0.003918
      3.67340      0.00000      8.35544        -0.000000     -0.000000     -0.034351
 -----------------------------------------------------------------------------------
    total drift:                               -0.029862      0.000000      0.039278
```

Its 26 atoms have −401.9479 eV, or −15.45954 eV each, and its largest force is 0.098 eV/Å. Those leftover forces are taken off the slab's, and the work that they do is added back to its energy, so that only the face moves the atoms.

The slab's point 1:

```
       N       E                     dE             d eps       ncg     rms          rms(c)
DAV:   1    -0.401364142618E+03   -0.40136E+03   -0.11298E+01 15940   0.280E+01    0.626E+00
DAV:   2    -0.418606958711E+03   -0.17243E+02   -0.55982E+01 19100   0.414E+01    0.226E+01
DAV:   3    -0.398642921132E+03    0.19964E+02   -0.25054E+01 19590   0.230E+01    0.273E+00
DAV:   4    -0.399587709618E+03   -0.94479E+00   -0.16786E+00 18060   0.873E+00    0.174E+00
DAV:   5    -0.399564353533E+03    0.23356E-01   -0.33553E-01 19590   0.493E+00    0.148E+00
DAV:   6    -0.399529746694E+03    0.34607E-01   -0.13844E-01 19920   0.276E+00    0.117E+00
DAV:   7    -0.399516451910E+03    0.13295E-01   -0.80689E-02 19540   0.224E+00    0.873E-01
DAV:   8    -0.399517260054E+03   -0.80814E-03   -0.38295E-02 20830   0.145E+00    0.659E-01
DAV:   9    -0.399519637879E+03   -0.23778E-02   -0.19906E-02 20370   0.835E-01    0.339E-01
DAV:  10    -0.399521147920E+03   -0.15100E-02   -0.89822E-03 21520   0.620E-01    0.178E-01
DAV:  11    -0.399521094130E+03    0.53790E-04   -0.26443E-03 19360   0.484E-01    0.135E-01
DAV:  12    -0.399521365233E+03   -0.27110E-03   -0.10979E-03 21010   0.221E-01    0.914E-02
DAV:  13    -0.399521632449E+03   -0.26722E-03   -0.36867E-04 20470   0.158E-01    0.530E-02
DAV:  14    -0.399521824371E+03   -0.19192E-03   -0.11843E-04 15010   0.103E-01    0.360E-02
DAV:  15    -0.399522015843E+03   -0.19147E-03   -0.11102E-04 15210   0.624E-02    0.252E-02
DAV:  16    -0.399522176693E+03   -0.16085E-03   -0.96802E-05 13170   0.515E-02    0.218E-02
DAV:  17    -0.399522242216E+03   -0.65523E-04   -0.24099E-05 10030   0.385E-02    0.182E-02
DAV:  18    -0.399522437360E+03   -0.19514E-03   -0.16176E-04 11790   0.359E-02    0.170E-02
DAV:  19    -0.399522461137E+03   -0.23777E-04   -0.19717E-05 10080   0.341E-02    0.159E-02
DAV:  20    -0.399522574819E+03   -0.11368E-03   -0.84834E-05 10710   0.340E-02    0.126E-02
DAV:  21    -0.399522629241E+03   -0.54421E-04   -0.56152E-05 10770   0.292E-02    0.103E-02
DAV:  22    -0.399522669239E+03   -0.39999E-04   -0.22548E-05  9960   0.246E-02    0.847E-03
DAV:  23    -0.399522691537E+03   -0.22298E-04   -0.17164E-05  9720   0.231E-02    0.632E-03
DAV:  24    -0.399522706760E+03   -0.15223E-04   -0.11746E-05  9620   0.215E-02    0.410E-03
DAV:  25    -0.399522727766E+03   -0.21006E-04   -0.17215E-05 10070   0.229E-02    0.168E-03
DAV:  26    -0.399522727389E+03    0.37711E-06   -0.43130E-06  9180   0.191E-02
   1 F= -.39952273E+03 E0= -.39949821E+03  d E =-.490410E-01

  FREE ENERGIE OF THE ION-ELECTRON SYSTEM (eV)
  ---------------------------------------------------
  free  energy   TOTEN  =      -399.52272739 eV

  energy  without entropy=     -399.47368644  energy(sigma->0) =     -399.49820691

 dipolmoment           0.000000      0.000000      0.012424 electrons x Angstroem

 POSITION                                       TOTAL-FORCE (eV/Angst)
 -----------------------------------------------------------------------------------
      1.83670      0.00000     11.52668         0.000000     -0.000000     -0.053669
      1.83670      3.62172     11.71447        -0.000000     -0.000000      0.078293
      0.00000      5.41805     13.64142        -0.000000     -0.019247      0.008543
      0.00000      1.82539     13.64142         0.000000      0.019247      0.008543
      1.83670      5.43837     16.54703        -0.000000     -0.005702      0.035825
      1.83670      1.80506     16.54703         0.000000      0.005702      0.035825
      0.00000      0.00000     20.61722         0.000000     -0.000000      0.053551
      0.00000      3.62172     20.68183        -0.000000     -0.000000      0.100590
      1.83670      4.95840      9.35464        -0.000000     -0.024791     -0.067847
      1.83670      2.28503      9.35464        -0.000000      0.024791     -0.067847
      0.00000      5.41071     11.03314         0.000000      0.023959     -0.085667
      0.00000      1.83272     11.03314         0.000000     -0.023959     -0.085667
      1.83670      0.00000     14.06078         0.000000     -0.000000      0.159964
      1.83670      3.62172     14.22534         0.000000     -0.000000      0.034662
      0.00000      0.00000     15.85241         0.000000     -0.000000     -0.018974
      0.00000      3.62172     15.95115         0.000000     -0.000000      0.019456
      0.00000      5.43274     18.62340         0.000000     -0.034065     -0.033816
      0.00000      1.81070     18.62340        -0.000000      0.034065     -0.033816
      1.83670      0.00000     18.63258         0.000000     -0.000000     -0.143179
      1.83670      3.62172     18.67061        -0.000000     -0.000000     -0.151754
      1.83670      5.46049     21.48770         0.000000      0.043080      0.006955
      1.83670      1.78294     21.48770         0.000000     -0.043080      0.006955
      0.00000      5.95647     23.12971         0.000000      0.005206      0.069906
      0.00000      1.28697     23.12971         0.000000     -0.005206      0.069906
      0.00000      0.00000      8.09818         0.000000     -0.000000      0.016451
      1.83670      3.62172     24.36115         0.000000     -0.000000      0.036811
 -----------------------------------------------------------------------------------
    total drift:                               -0.017964      0.000000      0.021897
```

The slab's point 2, which is its lowest:

```
       N       E                     dE             d eps       ncg     rms          rms(c)
DAV:   1    -0.399245123007E+03   -0.39925E+03   -0.48204E+01 17245   0.370E+01    0.114E+00
DAV:   2    -0.399521933505E+03   -0.27681E+00   -0.23734E+00 21045   0.842E+00    0.479E-01
DAV:   3    -0.399538570049E+03   -0.16637E-01   -0.16443E-01 22270   0.358E+00    0.553E-01
DAV:   4    -0.399529123191E+03    0.94469E-02   -0.45316E-02 21470   0.190E+00    0.278E-01
DAV:   5    -0.399529858589E+03   -0.73540E-03   -0.83618E-03 21630   0.619E-01    0.260E-01
DAV:   6    -0.399529953144E+03   -0.94555E-04   -0.19625E-03 22330   0.350E-01    0.224E-01
DAV:   7    -0.399530116400E+03   -0.16326E-03   -0.12989E-03 19810   0.328E-01    0.958E-02
DAV:   8    -0.399530356469E+03   -0.24007E-03   -0.69476E-04 21480   0.181E-01    0.505E-02
DAV:   9    -0.399530339616E+03    0.16853E-04   -0.14679E-04 18450   0.129E-01    0.358E-02
DAV:  10    -0.399530335420E+03    0.41953E-05   -0.12278E-04 15520   0.107E-01    0.198E-02
DAV:  11    -0.399530337971E+03   -0.25509E-05   -0.47318E-05 15250   0.608E-02
   1 F= -.39953034E+03 E0= -.39950607E+03  d E =-.485290E-01

  FREE ENERGIE OF THE ION-ELECTRON SYSTEM (eV)
  ---------------------------------------------------
  free  energy   TOTEN  =      -399.53033797 eV

  energy  without entropy=     -399.48180893  energy(sigma->0) =     -399.50607345

 dipolmoment           0.000000      0.000000      0.012591 electrons x Angstroem

 POSITION                                       TOTAL-FORCE (eV/Angst)
 -----------------------------------------------------------------------------------
      1.83670      0.00000     11.51212        -0.000000      0.000000      0.033554
      1.83670      3.62172     11.71768        -0.000000     -0.000000     -0.020161
      0.00000      5.41805     13.64142         0.000000     -0.021573     -0.060556
      0.00000      1.82539     13.64142         0.000000      0.021573     -0.060556
      1.83670      5.43837     16.54703        -0.000000     -0.004533      0.049532
      1.83670      1.80506     16.54703        -0.000000      0.004533      0.049532
      0.00000      0.00000     20.62892         0.000000     -0.000000      0.044331
      0.00000      3.62172     20.70154         0.000000     -0.000000     -0.017604
      1.83670      4.95218      9.33905         0.000000     -0.031171     -0.024583
      1.83670      2.29125      9.33905        -0.000000      0.031171     -0.024583
      0.00000      5.40952     11.01686        -0.000000      0.006795      0.018258
      0.00000      1.83392     11.01686        -0.000000     -0.006795      0.018258
      1.83670      0.00000     14.06078        -0.000000      0.000000      0.078820
      1.83670      3.62172     14.22534        -0.000000     -0.000000      0.042987
      0.00000      0.00000     15.85241        -0.000000     -0.000000     -0.018933
      0.00000      3.62172     15.95115        -0.000000     -0.000000      0.011377
      0.00000      5.43274     18.62340        -0.000000     -0.033853      0.028197
      0.00000      1.81070     18.62340         0.000000      0.033853      0.028197
      1.83670      0.00000     18.63258         0.000000     -0.000000     -0.083760
      1.83670      3.62172     18.67061        -0.000000     -0.000000     -0.076963
      1.83670      5.46074     21.51101         0.000000      0.048597      0.000035
      1.83670      1.78270     21.51101        -0.000000     -0.048597      0.000035
      0.00000      5.95351     23.15595         0.000000      0.033222      0.013602
      0.00000      1.28992     23.15595        -0.000000     -0.033222      0.013602
      0.00000      0.00000      8.10123        -0.000000      0.000000     -0.043192
      1.83670      3.62172     24.39633        -0.000000     -0.000000      0.000575
 -----------------------------------------------------------------------------------
    total drift:                               -0.017224      0.000000      0.037816
```

For each point the relaxation's driver returned the following. Its force is the largest on a free atom, after the crystal's are taken off.

| Point | Energy (eV) | Work added back (eV) | Largest force (eV/Å) | Surface energy (J/m²) | Expected further fall (J/m²) | Electronic cycles |
| --- | --- | --- | --- | --- | --- | --- |
| 1 | −399.4982 | −0.0026 | 0.104 | 0.7368 | 0.0019 | 26 |
| 2 | −399.5061 | −0.0013 | 0.017 | 0.7348 | 0.0000 | 11 |

At the lowest point, γ = (E_slab + W − N e_crystal)/2A = (−399.5061 + (−0.0013) − 26 × (−15.45954))/(2 × 26.61) = 0.04586 eV/Å², or 0.735 J/m². PET-MAD gave 0.777. The largest force on a held atom is 0.08 eV/Å. The relaxation ends here, since the forces on free atoms are under 0.04 eV/Å.

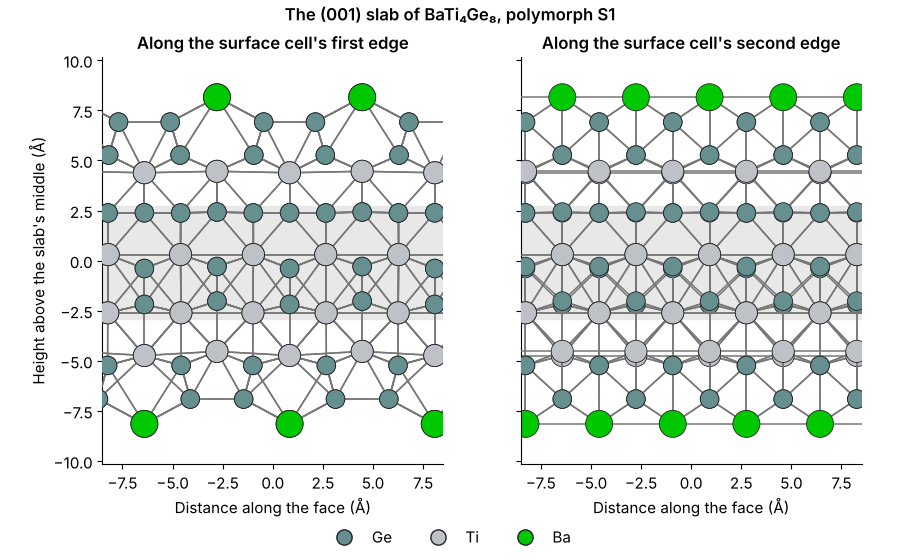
The (001) slab at its lowest point in DFT, seen edge on from two directions, with vacuum above and below. The grey band spans the atoms that were held where the crystal has them.

To test the thickness, the same cut is relaxed in PET-MAD with more repeats and a deeper skin of free atoms, in the cut's own symmetry. It returned:

| Atoms | Thickness (Å) | Energy (eV) | Crystal's energy per atom (eV) | γ (J/m²) |
| --- | --- | --- | --- | --- |
| 26 | 16.69 | −157.4798 | −6.156226 | 0.7774 |
| 52 | 34.73 | −317.5534 | −6.156226 | 0.7739 |
| 78 | 52.77 | −477.6360 | −6.156226 | 0.7676 |

The last repeat changes γ about as much as the one before, or more, so this test hasn't settled. The freed atoms may be relaxing as they would in the crystal, and not because of the face.

To test the mesh, the first point is run again on 18×9×1, with the crystal on 18×9×4. The crystal's energy and then the slab's:

```
  FREE ENERGIE OF THE ION-ELECTRON SYSTEM (eV)
  ---------------------------------------------------
  free  energy   TOTEN  =      -401.96856244 eV

  energy  without entropy=     -401.92046222  energy(sigma->0) =     -401.94451233

  FREE ENERGIE OF THE ION-ELECTRON SYSTEM (eV)
  ---------------------------------------------------
  free  energy   TOTEN  =      -399.52060880 eV

  energy  without entropy=     -399.46851198  energy(sigma->0) =     -399.49456039
```

With −0.0028 eV of work added back, they give 0.7368 J/m² against 0.7368, a change of 0.0000.

Once relaxed it has Ba outermost. The atom that moved most is Ba 25, by 0.20 Å. The atoms are numbered in the order of VASP's output. In the table x and y lie in the face and z is the height above the slab's middle, all in Å. The move is from the atom's place in the crystal, and a positive outward move is away from the middle. Neighbours are counted out to the bonds' cutoffs.

| Atom | x | y | z | Move | Outward | Neighbours in the crystal, as cut and relaxed |
| --- | --- | --- | --- | --- | --- | --- |
| Ti 1 | 1.837 | 0.000 | −4.733 | 0.014 | −0.014 | 15, 15, 15 |
| Ti 2 | 1.837 | 3.622 | −4.528 | 0.000 | 0.000 | 15, 15, 15 |
| Ti 3 | 0.000 | 5.418 | −2.604 | held |  | 17, 17, 17 |
| Ti 4 | 0.000 | 1.825 | −2.604 | held |  | 17, 17, 17 |
| Ti 5 | 1.837 | 5.438 | 0.302 | held |  | 16, 16, 16 |
| Ti 6 | 1.837 | 1.805 | 0.302 | held |  | 16, 16, 16 |
| Ti 7 | 0.000 | 0.000 | 4.384 | 0.001 | −0.001 | 14, 14, 14 |
| Ti 8 | 0.000 | 3.622 | 4.456 | 0.006 | +0.006 | 12, 12, 12 |
| Ge 9 | 1.837 | 4.952 | −6.906 | 0.033 | +0.021 | 9, 7, 7 |
| Ge 10 | 1.837 | 2.291 | −6.906 | 0.033 | +0.021 | 9, 7, 7 |
| Ge 11 | 0.000 | 5.410 | −5.228 | 0.009 | +0.008 | 8, 8, 8 |
| Ge 12 | 0.000 | 1.834 | −5.228 | 0.009 | +0.008 | 8, 8, 8 |
| Ge 13 | 1.837 | 0.000 | −2.184 | held |  | 9, 9, 9 |
| Ge 14 | 1.837 | 3.622 | −2.020 | held |  | 9, 9, 9 |
| Ge 15 | 0.000 | 0.000 | −0.393 | held |  | 8, 8, 8 |
| Ge 16 | 0.000 | 3.622 | −0.294 | held |  | 8, 8, 8 |
| Ge 17 | 0.000 | 5.433 | 2.378 | held |  | 8, 8, 8 |
| Ge 18 | 0.000 | 1.811 | 2.378 | held |  | 8, 8, 8 |
| Ge 19 | 1.837 | 0.000 | 2.387 | held |  | 8, 8, 8 |
| Ge 20 | 1.837 | 3.622 | 2.425 | held |  | 8, 8, 8 |
| Ge 21 | 1.837 | 5.461 | 5.266 | 0.011 | +0.011 | 7, 7, 7 |
| Ge 22 | 1.837 | 1.783 | 5.266 | 0.011 | +0.011 | 7, 7, 7 |
| Ge 23 | 0.000 | 5.954 | 6.911 | 0.021 | +0.021 | 8, 6, 6 |
| Ge 24 | 0.000 | 1.290 | 6.911 | 0.021 | +0.021 | 8, 6, 6 |
| Ba 25 | 0.000 | 0.000 | −8.144 | 0.201 | −0.201 | 14, 8, 8 |
| Ba 26 | 1.837 | 3.622 | 8.151 | 0.194 | −0.194 | 14, 8, 8 |

These are the cut slab's bonds that have an atom within 2 Å of the outermost ones, with the same pairs of atoms after relaxing.

| Bond | Count | Mean and range as cut (Å) | Relaxed (Å) |
| --- | --- | --- | --- |
| Ba–Ba | 2 | 3.673 (3.67) | 3.673 (3.67) |
| Ba–Ge | 12 | 3.392 (3.26 to 3.62) | 3.279 (3.19 to 3.44) |
| Ge–Ge | 10 | 2.539 (2.51 to 2.71) | 2.542 (2.51 to 2.66) |
| Ge–Ti | 6 | 2.885 (2.72 to 3.11) | 2.907 (2.73 to 3.16) |

The surface stress f is the face's pull on the crystal along it. VASP printed these stresses for the slab's lowest point and then for the crystal, where a negative one is tension. x and y are those of the coordinates above, in which the surface cell's edges are (3.673, 0.000) and (0.000, 7.243) Å.

```
  Direction    XX          YY          ZZ          XY          YZ          ZX
  in kB      -3.55506    -7.81958    -2.44847     0.00000     0.00000     0.00000

  Direction    XX          YY          ZZ          XY          YZ          ZX
  in kB      -7.98242    -7.47045    -4.81613     0.00000     0.00000     0.00000
```

With the slab's cell of 864.5 Å³, and the 480.0 Å³ that its atoms fill in the crystal, f = −0.01 (σ_slab V_slab − σ_crystal V_crystal)/2A in N/m. So f_xx = −0.01 × (−3.555 × 864.5 − (−7.982) × 480.0)/(2 × 26.61) = −0.14 N/m, and likewise f_yy = 0.60 and f_xy = 0.00. Its principal values are −0.14 and 0.60 N/m. A positive value means that the face would shrink, and each is the mean of the slab's two sides.

At point 1, one step from the lowest, the slab's stress was:

```
  Direction    XX          YY          ZZ          XY          YZ          ZX
  in kB      -2.60647    -6.83764     0.57581     0.00000     0.00000     0.00000
```

That step changes a principal value by at most 0.16 N/m.

At the starting geometry the slab's stress and the crystal's on the finer mesh were:

```
  Direction    XX          YY          ZZ          XY          YZ          ZX
  in kB      -2.55518    -6.73218     0.60562     0.00000     0.00000     0.00000

  Direction    XX          YY          ZZ          XY          YZ          ZX
  in kB      -8.14943    -7.35045    -4.95647     0.00000     0.00000     0.00000
```

There f_xx, f_yy and f_xy are −0.30, 0.44 and 0.00 N/m on the usual mesh, and −0.32, 0.43 and 0.00 on the finer. The largest change of a principal value is 0.02 N/m.

The error bar of this face's principal stresses, in N/m, is 0.160 for the last step and 0.023 for the mesh, which combine as √(0.160² + 0.023²) = 0.162. It leaves out the thickness and the held atoms.

By Tersoff and Hamann's rule, an STM's current follows the density of the states between the Fermi level and the bias, at the tip. The tip is set to follow the density that those states have on average 2.5 Å above the outermost atom, or 8 times their largest near 5 Å if that is more. From VASP's partial densities the program returned:

| States | Window on the slab's zero (eV) | Levels in it | Density followed (e/Å³) | Lowest and highest tip (Å) | Corrugation (Å) |
| --- | --- | --- | --- | --- | --- |
| filled | 2.22 to 2.72 | 83 | 6.05e−04 | 0.80 and 3.22 | 2.42 |

The tip is kept between −2.0 and 5 Å. An image that rests on few levels depends on the k-mesh.

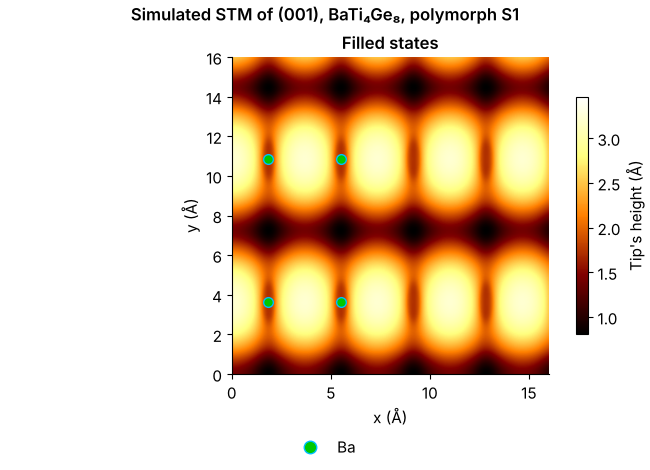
The (001) slab's upper side in a simulated constant-current STM, from its filled states within 0.5 eV of the Fermi level. Heights are from the outermost atom, and the atoms within 1.2 Å of that are marked in the left half.

#### The (013) face

The slab has 78 atoms in 3 repeats of the crystal, and as cut is 10.7 Å thick between its outermost atoms, with 15.8 Å of vacuum. Its surface cell is 7.243 by 18.863 Å at 90.0°, with an area of 136.64 Å², and its k-mesh is 5×2×1. The cut breaks 10 Ge–Ge bonds, 8 Ba–Ge bonds, 20 Ge–Ti bonds, 14 Ti–Ti bonds and 2 Ba–Ba bonds in each surface cell. For speed the projectors are applied in real space, here and in the crystal's run. Its two sides differ, so a dipole correction is applied, and the energy is the mean of the two. The 32 atoms nearest the middle are held.

The crystal itself is calculated first, in a cell with the same surface vectors and a 5×2×10 mesh, so that errors of the mesh cancel. VASP printed:

```
  FREE ENERGIE OF THE ION-ELECTRON SYSTEM (eV)
  ---------------------------------------------------
  free  energy   TOTEN  =      -401.96596107 eV

  energy  without entropy=     -401.91263332  energy(sigma->0) =     -401.93929720

 POSITION                                       TOTAL-FORCE (eV/Angst)
 -----------------------------------------------------------------------------------
      3.62172      3.26127      3.24084        -0.000000     -0.031941     -0.009755
      5.41805     15.37791      1.18020         0.002290     -0.017026     -0.005200
      3.62172     13.00186      2.37495         0.000000      0.020742      0.006335
      5.43837     18.69330      0.27235         0.002618      0.070704      0.021595
      0.00000      3.19792      3.22148         0.000000      0.042281      0.012914
      1.82539     15.37791      1.18020        -0.002290     -0.017026     -0.005200
      0.00000     12.79131      2.31064         0.000000      0.050687      0.015481
      1.80506     18.69330      0.27235        -0.002618      0.070704      0.021595
      5.45877      4.56670      1.71909         0.038207     -0.002319     -0.000708
      3.62172     15.39985      3.10736        -0.000000      0.027531      0.008409
      4.97780     10.74720      1.68632        -0.048223     -0.058659     -0.017916
      5.95096      6.66720      0.44018         0.036490      0.023541      0.007190
      5.40655     12.87567      0.41595        -0.007400     -0.008631     -0.002636
      3.62172     17.58690      1.85489        -0.000000     -0.000625     -0.000191
      3.62172      1.86091      0.89266        -0.000000     -0.070359     -0.021490
      5.43274      1.27924      2.63547        -0.033680      0.033015      0.010084
      1.78467      4.56670      1.71909        -0.038207     -0.002319     -0.000708
      0.00000     15.24246      3.05929         0.000000      0.006501      0.001985
      2.26564     10.74720      1.68632         0.048223     -0.058659     -0.017916
      1.29248      6.66720      0.44018        -0.036490      0.023541      0.007190
      1.83688     12.87567      0.41595         0.007400     -0.008631     -0.002636
      0.00000     17.49247      1.82605        -0.000000     -0.029767     -0.009092
      0.00000      1.82453      0.88156        -0.000000     -0.055649     -0.016997
      1.81070      1.27924      2.63547         0.033680      0.033015      0.010084
      3.62172      7.52249      2.62186        -0.000000     -0.001164     -0.000355
      0.00000      8.81387      3.01629         0.000000     -0.039487     -0.012060
 -----------------------------------------------------------------------------------
    total drift:                                0.000000      0.007533     -0.027716
```

Its 26 atoms have −401.9393 eV, or −15.45920 eV each, and its largest force is 0.078 eV/Å. Those leftover forces are taken off the slab's, and the work that they do is added back to its energy, so that only the face moves the atoms.

The slab's point 1:

```
       N       E                     dE             d eps       ncg     rms          rms(c)
DAV:   1    -0.118377670719E+04   -0.11838E+04   -0.82157E-05  6405   0.627E-02    0.449E-02
DAV:   2    -0.118377678006E+04   -0.72870E-04   -0.35701E-05  5280   0.712E-02    0.398E-02
DAV:   3    -0.118377680971E+04   -0.29643E-04   -0.20871E-05  5130   0.360E-02    0.299E-02
DAV:   4    -0.118377695944E+04   -0.14973E-03   -0.90192E-05  6360   0.491E-02    0.198E-02
DAV:   5    -0.118377703292E+04   -0.73482E-04   -0.21536E-05  5040   0.335E-02    0.122E-02
DAV:   6    -0.118377706182E+04   -0.28899E-04   -0.15240E-05  4725   0.301E-02    0.795E-03
DAV:   7    -0.118377711504E+04   -0.53221E-04   -0.10534E-05  4995   0.246E-02    0.596E-03
DAV:   8    -0.118377718036E+04   -0.65317E-04   -0.12501E-05  5070   0.217E-02    0.529E-03
DAV:   9    -0.118377725049E+04   -0.70134E-04   -0.32043E-05  5565   0.178E-02    0.495E-03
DAV:  10    -0.118377731461E+04   -0.64123E-04   -0.91045E-06  4890   0.183E-02    0.474E-03
DAV:  11    -0.118377743710E+04   -0.12248E-03   -0.55021E-05  6225   0.165E-02    0.436E-03
DAV:  12    -0.118377754775E+04   -0.11065E-03   -0.22752E-05  5715   0.156E-02    0.294E-03
DAV:  13    -0.118377759206E+04   -0.44311E-04   -0.70628E-06  5025   0.160E-02    0.286E-03
DAV:  14    -0.118377762060E+04   -0.28548E-04   -0.70390E-06  4980   0.140E-02    0.172E-03
DAV:  15    -0.118377763509E+04   -0.14482E-04   -0.59646E-06  4860   0.131E-02
   1 F= -.11837776E+04 E0= -.11836784E+04  d E =-.198426E+00

  FREE ENERGIE OF THE ION-ELECTRON SYSTEM (eV)
  ---------------------------------------------------
  free  energy   TOTEN  =     -1183.77763509 eV

  energy  without entropy=    -1183.57920935  energy(sigma->0) =    -1183.67842222

 dipolmoment           0.000000      0.000000      0.083541 electrons x Angstroem

 POSITION                                       TOTAL-FORCE (eV/Angst)
 -----------------------------------------------------------------------------------
      0.00000     12.92700      8.82600        -0.000000      0.144883     -0.046961
      3.62172     13.16705      8.90414        -0.000000      0.001382     -0.201619
      0.00000      3.21109      9.54463        -0.000000      0.121496      0.258531
      3.62172      3.21626      9.56917        -0.000000      0.172263      0.298208
      5.45174     17.60466     10.07087        -0.031085      0.087856      0.177981
      1.79169     17.60466     10.07087         0.031085      0.087856      0.177981
      5.42060     14.36051     10.91631         0.098812      0.151123     -0.046473
      1.82283     14.36051     10.91631        -0.098812      0.151123     -0.046473
      0.00000     11.71829     12.03751        -0.000000      0.237546      0.080082
      3.62172     11.92884     12.10182        -0.000000      0.122848      0.243712
      0.00000      2.12490     12.94835        -0.000000      0.150207      0.292100
      3.62172      2.18825     12.96770        -0.000000      0.056822      0.190499
      5.43837     16.54726     13.51241         0.021696     -0.142723     -0.071657
      1.80506     16.54726     13.51241        -0.021696     -0.142723     -0.071657
      5.41805     13.23186     14.42026         0.023888     -0.337440     -0.431441
      1.82539     13.23186     14.42026        -0.023888     -0.337440     -0.431441
      0.00000     10.65880     15.50730        -0.000000      0.336047     -0.016445
      3.62172     10.85653     15.56490        -0.000000      0.302588      0.117359
      0.00000      1.04334     16.36506        -0.000000      0.111804      0.036119
      3.62172      1.10391     16.35205        -0.000000      0.042692     -0.022881
      5.45125     15.35126     16.99228        -0.014310     -0.070254      0.000011
      1.79218     15.35126     16.99228         0.014310     -0.070254      0.000011
      5.39203     12.12416     17.67643         0.075367      0.119474     -0.067640
      1.85141     12.12416     17.67643        -0.075367      0.119474     -0.067640
      4.96465     11.19584      7.74736        -0.097191      0.097990      0.147748
      2.27879     11.19584      7.74736         0.097191      0.097990      0.147748
      5.86981      4.76933      7.77428         0.297634     -0.010967     -0.174945
      1.37363      4.76933      7.77428        -0.297634     -0.010967     -0.174945
      5.40604      1.18271      8.76899         0.001630      0.121786     -0.054093
      1.83740      1.18271      8.76899        -0.001630      0.121786     -0.054093
      0.00000     15.55374      9.17409        -0.000000     -0.186051      0.010192
      3.62172     15.72955      9.21804        -0.000000     -0.085246      0.059024
      5.38705     11.81328     10.17693         0.086665     -0.067310     -0.114535
      1.85638     11.81328     10.17693        -0.086665     -0.067310     -0.114535
      5.91950      5.63571     10.11418         0.064971     -0.156795      0.000922
      1.32394      5.63571     10.11418        -0.064971     -0.156795      0.000922
      0.00000      0.73992     10.48320        -0.000000     -0.211976     -0.185505
      3.62172      0.77023     10.51830        -0.000000     -0.087002     -0.127235
      4.97780      9.67418     11.41319        -0.109958     -0.135667     -0.041935
      2.26564      9.67418     11.41319         0.109958     -0.135667     -0.041935
      5.45877      3.49368     11.44596        -0.027074     -0.129683     -0.278514
      1.78467      3.49368     11.44596         0.027074     -0.129683     -0.278514
      0.00000     16.41944     11.55291        -0.000000     -0.154600     -0.085004
      3.62172     16.51388     11.58175        -0.000000     -0.169351     -0.096429
      5.43274      0.20622     12.36234         0.004977      0.062290      0.067710
      1.81070      0.20622     12.36234        -0.004977      0.062290      0.067710
      0.00000     14.16944     12.78616        -0.000000      0.260501      0.037776
      3.62172     14.32683     12.83423        -0.000000      0.200437      0.012209
      5.40655     10.72963     13.65601         0.091742      0.062395     -0.355723
      1.83688     10.72963     13.65601        -0.091742      0.062395     -0.355723
      5.95096      4.52116     13.68023        -0.046614     -0.167995      0.395106
      1.29248      4.52116     13.68023         0.046614     -0.167995      0.395106
      0.00000     18.54185     14.12161        -0.000000     -0.294985     -0.117877
      3.62172     18.57822     14.13272        -0.000000     -0.247970     -0.009728
      4.97780      8.60116     14.92638         0.090017     -0.225975      0.662992
      2.26564      8.60116     14.92638        -0.090017     -0.225975      0.662992
      5.45877      2.42066     14.95914         0.087359      0.083201     -0.139480
      1.78467      2.42066     14.95914        -0.087359      0.083201     -0.139480
      0.00000     15.34642     15.06610        -0.000000      0.579429     -0.063494
      3.62172     15.44085     15.09494        -0.000000      0.681606     -0.015404
      5.43777     17.93517     16.03330        -0.061479      0.090504     -0.074430
      1.80566     17.93517     16.03330         0.061479      0.090504     -0.074430
      0.00000     13.12386     16.22949        -0.000000     -0.016346      0.170887
      3.62172     13.28173     16.26423        -0.000000     -0.000133      0.140449
      5.39277      9.57089     17.21195         0.018755     -0.074501      0.037967
      1.85066      9.57089     17.21195        -0.018755     -0.074501      0.037967
      5.95633      3.19222     17.33684         0.044107     -0.058183      0.033208
      1.28710      3.19222     17.33684        -0.044107     -0.058183      0.033208
      0.00000     17.55119     17.79000        -0.000000     -0.198458      0.090571
      3.62172     17.56714     17.76750        -0.000000     -0.021033      0.145863
      0.00000     13.85974     18.57739        -0.000000      0.031114     -0.078498
      3.62172     13.93155     18.62504        -0.000000     -0.014067     -0.122051
      3.62172      7.16774      7.95623        -0.000000     -0.051509     -0.045719
      0.00000      9.03209      9.00674        -0.000000     -0.182053     -0.240309
      3.62172      6.44947     12.34873        -0.000000      0.256247     -0.113629
      0.00000      7.74085     12.74315        -0.000000     -0.336430     -0.124441
      3.62172      5.20817     16.08915        -0.000000     -0.064974      0.116079
      0.00000      6.81493     16.87706        -0.000000     -0.085977      0.068008
 -----------------------------------------------------------------------------------
    total drift:                                0.000000     -0.041039      0.095258
```

The slab's point 2, which is its lowest:

```
       N       E                     dE             d eps       ncg     rms          rms(c)
DAV:   1    -0.117072125623E+04   -0.11707E+04   -0.15465E+03 11610   0.139E+02    0.328E+01
DAV:   2    -0.118276078752E+04   -0.12040E+02   -0.11324E+02 14160   0.314E+01    0.527E+00
DAV:   3    -0.118385132003E+04   -0.10905E+01   -0.10781E+01 14040   0.134E+01    0.558E+00
DAV:   4    -0.118388964933E+04   -0.38329E-01   -0.15902E+00 14085   0.487E+00    0.570E+00
DAV:   5    -0.118392747186E+04   -0.37823E-01   -0.32927E-01 13965   0.216E+00    0.554E+00
DAV:   6    -0.118393218095E+04   -0.47091E-02   -0.72830E-02 13755   0.123E+00    0.511E+00
DAV:   7    -0.118393628704E+04   -0.41061E-02   -0.26310E-02 13380   0.879E-01    0.382E+00
DAV:   8    -0.118394225916E+04   -0.59721E-02   -0.30276E-02 12345   0.115E+00    0.109E+00
DAV:   9    -0.118394909390E+04   -0.68347E-02   -0.28362E-02 12840   0.959E-01    0.152E+00
DAV:  10    -0.118394903547E+04    0.58435E-04   -0.94762E-03 12390   0.527E-01    0.127E+00
DAV:  11    -0.118394789933E+04    0.11361E-02   -0.38271E-03 12360   0.412E-01    0.627E-01
DAV:  12    -0.118394812357E+04   -0.22424E-03   -0.35114E-03 12165   0.319E-01    0.201E-01
DAV:  13    -0.118394832481E+04   -0.20125E-03   -0.11960E-03 11520   0.221E-01    0.278E-01
DAV:  14    -0.118394850221E+04   -0.17740E-03   -0.58075E-04 11295   0.980E-02    0.174E-01
DAV:  15    -0.118394860495E+04   -0.10274E-03   -0.12056E-04  8730   0.471E-02    0.125E-01
DAV:  16    -0.118394873892E+04   -0.13397E-03   -0.67495E-05  6675   0.383E-02    0.762E-02
DAV:  17    -0.118394888704E+04   -0.14812E-03   -0.97636E-05  7215   0.415E-02    0.979E-03
DAV:  18    -0.118394892654E+04   -0.39492E-04   -0.21417E-05  5310   0.307E-02    0.771E-03
DAV:  19    -0.118394896285E+04   -0.36315E-04   -0.11632E-05  5175   0.237E-02    0.636E-03
DAV:  20    -0.118394907424E+04   -0.11139E-03   -0.38350E-05  6075   0.230E-02    0.584E-03
DAV:  21    -0.118394915127E+04   -0.77029E-04   -0.20742E-05  5520   0.208E-02    0.443E-03
DAV:  22    -0.118394921066E+04   -0.59392E-04   -0.18250E-05  5730   0.199E-02    0.407E-03
DAV:  23    -0.118394926738E+04   -0.56719E-04   -0.34350E-05  5910   0.181E-02    0.965E-03
DAV:  24    -0.118394930823E+04   -0.40850E-04   -0.17480E-05  5565   0.179E-02    0.105E-02
DAV:  25    -0.118394933283E+04   -0.24601E-04   -0.10357E-05  5310   0.163E-02    0.599E-03
DAV:  26    -0.118394935149E+04   -0.18663E-04   -0.70336E-06  5070   0.155E-02
   1 F= -.11839494E+04 E0= -.11838587E+04  d E =-.181306E+00

  FREE ENERGIE OF THE ION-ELECTRON SYSTEM (eV)
  ---------------------------------------------------
  free  energy   TOTEN  =     -1183.94935149 eV

  energy  without entropy=    -1183.76804582  energy(sigma->0) =    -1183.85869866

 dipolmoment           0.000000      0.000000      0.124134 electrons x Angstroem

 POSITION                                       TOTAL-FORCE (eV/Angst)
 -----------------------------------------------------------------------------------
      0.00000     12.93837      8.80418        -0.000000      0.031177      0.016417
      3.62172     13.16848      8.87684         0.000000      0.006104      0.027389
      0.00000      3.19590      9.57819         0.000000      0.060084     -0.076650
      3.62172      3.26313      9.64410         0.000000     -0.025759     -0.089125
      5.44044     17.60877     10.08456         0.000324      0.043671      0.038040
      1.80300     17.60877     10.08456        -0.000324      0.043671      0.038040
      5.42754     14.38583     10.91243         0.022159     -0.069993      0.002229
      1.81590     14.38583     10.91243        -0.022159     -0.069993      0.002229
      0.00000     11.71829     12.03751        -0.000000      0.269109      0.052023
      3.62172     11.92884     12.10182        -0.000000      0.141252      0.156948
      0.00000      2.12490     12.94835        -0.000000      0.124265      0.258753
      3.62172      2.18825     12.96770        -0.000000      0.037758      0.201811
      5.43837     16.54726     13.51241         0.023147     -0.165118     -0.051648
      1.80506     16.54726     13.51241        -0.023147     -0.165118     -0.051648
      5.41805     13.23186     14.42026         0.053192     -0.345000     -0.386919
      1.82539     13.23186     14.42026        -0.053192     -0.345000     -0.386919
      0.00000     10.73491     15.50422         0.000000      0.029405      0.000179
      3.62172     10.87581     15.58020        -0.000000      0.028091     -0.015956
      0.00000      1.02252     16.37003        -0.000000      0.076316      0.013579
      3.62172      1.11472     16.36055        -0.000000     -0.026984      0.021041
      5.44386     15.33041     16.98661         0.003710      0.060319      0.034976
      1.79957     15.33041     16.98661        -0.003710      0.060319      0.034976
      5.40687     12.14287     17.67164        -0.020504     -0.049349      0.006426
      1.83657     12.14287     17.67164         0.020504     -0.049349      0.006426
      4.96800     11.21055      7.76635        -0.036524     -0.005780     -0.013463
      2.27543     11.21055      7.76635         0.036524     -0.005780     -0.013463
      5.95261      4.75803      7.66518         0.047130     -0.048244      0.047878
      1.29083      4.75803      7.66518        -0.047130     -0.048244      0.047878
      5.41584      1.25251      8.74859        -0.027177      0.020995      0.030666
      1.82760      1.25251      8.74859         0.027177      0.020995      0.030666
      0.00000     15.53241      9.17382         0.000000      0.064086      0.004832
      3.62172     15.71739      9.22825        -0.000000      0.036064     -0.023787
      5.39999     11.82185     10.17168        -0.001050      0.003246      0.002282
      1.84344     11.82185     10.17168         0.001050      0.003246      0.002282
      5.88585      5.57423     10.04363         0.059463      0.055081     -0.008089
      1.35759      5.57423     10.04363        -0.059463      0.055081     -0.008089
      0.00000      0.70733     10.43908        -0.000000     -0.068272     -0.016997
      3.62172      0.77506     10.47929        -0.000000     -0.081105     -0.064202
      4.97780      9.67418     11.41319        -0.064186     -0.120586     -0.094170
      2.26564      9.67418     11.41319         0.064186     -0.120586     -0.094170
      5.45877      3.49368     11.44596         0.058324     -0.183691     -0.040795
      1.78467      3.49368     11.44596        -0.058324     -0.183691     -0.040795
      0.00000     16.41944     11.55291        -0.000000     -0.088714     -0.116380
      3.62172     16.51388     11.58175         0.000000     -0.117832     -0.022828
      5.43274      0.20622     12.36234        -0.007156      0.103773      0.016802
      1.81070      0.20622     12.36234         0.007156      0.103773      0.016802
      0.00000     14.16944     12.78616         0.000000      0.252829      0.046767
      3.62172     14.32683     12.83423        -0.000000      0.199851     -0.013666
      5.40655     10.72963     13.65601         0.045607      0.078542     -0.325271
      1.83688     10.72963     13.65601        -0.045607      0.078542     -0.325271
      5.95096      4.52116     13.68023        -0.045104     -0.110546      0.386687
      1.29248      4.52116     13.68023         0.045104     -0.110546      0.386687
      0.00000     18.54185     14.12161         0.000000     -0.314122     -0.132856
      3.62172     18.57822     14.13272         0.000000     -0.221688     -0.020485
      4.97780      8.60116     14.92638         0.030600     -0.174949      0.709484
      2.26564      8.60116     14.92638        -0.030600     -0.174949      0.709484
      5.45877      2.42066     14.95914         0.121563      0.085644     -0.124755
      1.78467      2.42066     14.95914        -0.121563      0.085644     -0.124755
      0.00000     15.34642     15.06610        -0.000000      0.707269     -0.165195
      3.62172     15.44085     15.09494        -0.000000      0.713172     -0.051080
      5.42575     17.93287     16.03494        -0.025594      0.031723      0.020663
      1.81769     17.93287     16.03494         0.025594      0.031723      0.020663
      0.00000     13.16274     16.24943        -0.000000      0.028907      0.014306
      3.62172     13.28665     16.27305         0.000000      0.030635     -0.010302
      5.41942      9.56765     17.21778         0.015704      0.015565     -0.004215
      1.82401      9.56765     17.21778        -0.015704      0.015565     -0.004215
      5.94351      3.12065     17.37015         0.038945     -0.028297     -0.017511
      1.29993      3.12065     17.37015        -0.038945     -0.028297     -0.017511
      0.00000     17.48962     17.78921        -0.000000     -0.060234     -0.013674
      3.62172     17.59213     17.81492         0.000000     -0.094217     -0.048418
      0.00000     13.88546     18.58960        -0.000000      0.011662     -0.020907
      3.62172     13.93879     18.61755         0.000000      0.007803     -0.013979
      3.62172      7.03090      7.86453         0.000000     -0.012252     -0.005578
      0.00000      8.96128      8.92025        -0.000000     -0.005357      0.001231
      3.62172      6.44947     12.34873        -0.000000      0.217922     -0.189940
      0.00000      7.74085     12.74315        -0.000000     -0.353843     -0.194247
      3.62172      5.14954     16.14611         0.000000      0.016475      0.027113
      0.00000      6.78320     16.89112         0.000000     -0.013869      0.005272
 -----------------------------------------------------------------------------------
    total drift:                                0.000000     -0.075977      0.013930
```

For each point the relaxation's driver returned the following. Its force is the largest on a free atom, after the crystal's are taken off.

| Point | Energy (eV) | Work added back (eV) | Largest force (eV/Å) | Surface energy (J/m²) | Expected further fall (J/m²) | Electronic cycles |
| --- | --- | --- | --- | --- | --- | --- |
| 1 | −1183.6784 | −0.0266 | 0.369 | 1.2965 | 0.0106 | 15 |
| 2 | −1183.8587 | −0.0279 | 0.090 | 1.2858 | 0.0005 | 26 |

At the lowest point, γ = (E_slab + W − N e_crystal)/2A = (−1183.8587 + (−0.0279) − 78 × (−15.45920))/(2 × 136.64) = 0.08025 eV/Å², or 1.286 J/m². PET-MAD gave 1.372. The largest force on a held atom is 0.73 eV/Å. The relaxation ends here, since a further step is expected to gain under 0.004 J/m².

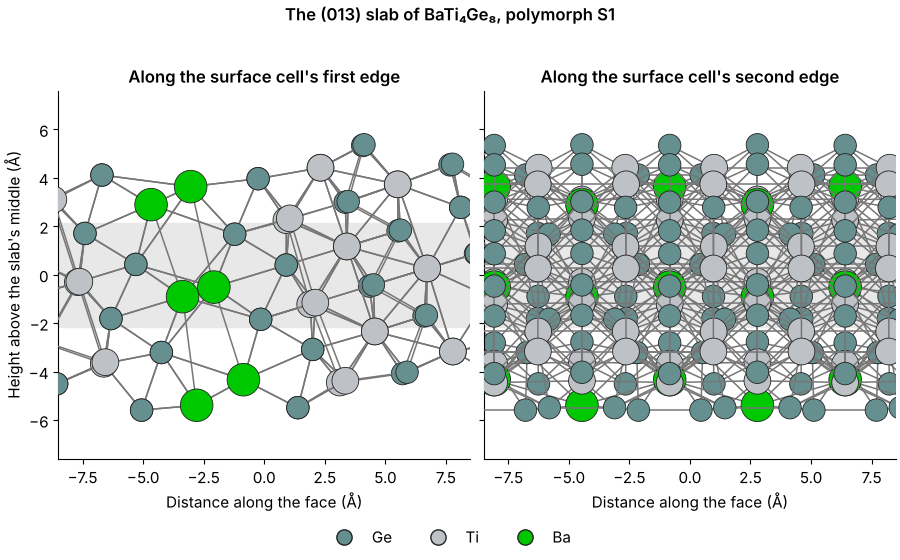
The (013) slab at its lowest point in DFT, seen edge on from two directions, with vacuum above and below. The grey band spans the atoms that were held where the crystal has them.

To test the thickness, the same cut is relaxed in PET-MAD with more repeats and a deeper skin of free atoms, in the cut's own symmetry. It returned:

| Atoms | Thickness (Å) | Energy (eV) | Crystal's energy per atom (eV) | γ (J/m²) |
| --- | --- | --- | --- | --- |
| 78 | 10.71 | −456.7521 | −6.155829 | 1.3721 |
| 104 | 14.22 | −617.1310 | −6.155829 | 1.3529 |

Once relaxed it has Ge outermost on top and Ge and Ba below. The atom that moved most is Ba 73, by 1.09 Å. The atoms are numbered in the order of VASP's output. In the table x and y lie in the face and z is the height above the slab's middle, all in Å. The move is from the atom's place in the crystal, and a positive outward move is away from the middle. Neighbours are counted out to the bonds' cutoffs.

| Atom | x | y | z | Move | Outward | Neighbours in the crystal, as cut and relaxed |
| --- | --- | --- | --- | --- | --- | --- |
| Ti 1 | 0.000 | 12.938 | −4.450 | 0.316 | −0.280 | 15, 10, 10 |
| Ti 2 | 3.622 | 13.168 | −4.377 | 0.333 | −0.288 | 15, 10, 10 |
| Ti 3 | 0.000 | 3.196 | −3.676 | 0.143 | −0.143 | 14, 12, 12 |
| Ti 4 | 3.622 | 3.263 | −3.610 | 0.190 | −0.190 | 12, 10, 8 |
| Ti 5 | 5.440 | 17.609 | −3.170 | 0.086 | −0.085 | 16, 12, 12 |
| Ti 6 | 1.803 | 17.609 | −3.170 | 0.086 | −0.085 | 16, 12, 12 |
| Ti 7 | 5.428 | 14.386 | −2.342 | 0.082 | −0.005 | 17, 16, 16 |
| Ti 8 | 1.816 | 14.386 | −2.342 | 0.082 | −0.005 | 17, 16, 16 |
| Ti 9 | 0.000 | 11.718 | −1.217 | held |  | 15, 15, 15 |
| Ti 10 | 3.622 | 11.929 | −1.152 | held |  | 15, 15, 15 |
| Ti 11 | 0.000 | 2.125 | −0.306 | held |  | 14, 14, 14 |
| Ti 12 | 3.622 | 2.188 | −0.286 | held |  | 12, 12, 12 |
| Ti 13 | 5.438 | 16.547 | 0.258 | held |  | 16, 16, 16 |
| Ti 14 | 1.805 | 16.547 | 0.258 | held |  | 16, 16, 16 |
| Ti 15 | 5.418 | 13.232 | 1.166 | held |  | 17, 17, 17 |
| Ti 16 | 1.825 | 13.232 | 1.166 | held |  | 17, 17, 17 |
| Ti 17 | 0.000 | 10.735 | 2.250 | 0.101 | −0.046 | 15, 14, 14 |
| Ti 18 | 3.622 | 10.876 | 2.326 | 0.040 | −0.035 | 15, 14, 14 |
| Ti 19 | 0.000 | 1.023 | 3.116 | 0.096 | −0.092 | 14, 11, 11 |
| Ti 20 | 3.622 | 1.115 | 3.106 | 0.120 | −0.120 | 12, 9, 11 |
| Ti 21 | 5.444 | 15.330 | 3.733 | 0.149 | −0.039 | 16, 14, 14 |
| Ti 22 | 1.800 | 15.330 | 3.733 | 0.149 | −0.039 | 16, 14, 14 |
| Ti 23 | 5.407 | 12.143 | 4.418 | 0.263 | −0.262 | 17, 11, 11 |
| Ti 24 | 1.837 | 12.143 | 4.418 | 0.263 | −0.262 | 17, 11, 11 |
| Ge 25 | 4.968 | 11.211 | −5.488 | 0.482 | +0.134 | 9, 6, 5 |
| Ge 26 | 2.275 | 11.211 | −5.488 | 0.482 | +0.134 | 9, 6, 5 |
| Ge 27 | 5.953 | 4.758 | −5.589 | 0.593 | +0.268 | 7, 4, 4 |
| Ge 28 | 1.291 | 4.758 | −5.589 | 0.593 | +0.268 | 7, 4, 4 |
| Ge 29 | 5.416 | 1.253 | −4.505 | 0.105 | +0.101 | 8, 5, 5 |
| Ge 30 | 1.828 | 1.253 | −4.505 | 0.105 | +0.101 | 8, 5, 5 |
| Ge 31 | 0.000 | 15.532 | −4.080 | 0.306 | +0.099 | 9, 6, 6 |
| Ge 32 | 3.622 | 15.717 | −4.026 | 0.331 | +0.093 | 9, 6, 6 |
| Ge 33 | 5.400 | 11.822 | −3.082 | 0.035 | −0.029 | 8, 8, 8 |
| Ge 34 | 1.843 | 11.822 | −3.082 | 0.035 | −0.029 | 8, 8, 8 |
| Ge 35 | 5.886 | 5.574 | −3.210 | 0.141 | +0.123 | 8, 8, 8 |
| Ge 36 | 1.358 | 5.574 | −3.210 | 0.141 | +0.123 | 8, 8, 8 |
| Ge 37 | 0.000 | 0.707 | −2.815 | 0.175 | +0.169 | 8, 8, 8 |
| Ge 38 | 3.622 | 0.775 | −2.775 | 0.141 | +0.140 | 8, 8, 8 |
| Ge 39 | 4.978 | 9.674 | −1.841 | held |  | 9, 9, 8 |
| Ge 40 | 2.266 | 9.674 | −1.841 | held |  | 9, 9, 8 |
| Ge 41 | 5.459 | 3.494 | −1.808 | held |  | 7, 7, 7 |
| Ge 42 | 1.785 | 3.494 | −1.808 | held |  | 7, 7, 7 |
| Ge 43 | 0.000 | 16.419 | −1.701 | held |  | 8, 8, 8 |
| Ge 44 | 3.622 | 16.514 | −1.672 | held |  | 8, 8, 8 |
| Ge 45 | 5.433 | 0.206 | −0.892 | held |  | 8, 8, 8 |
| Ge 46 | 1.811 | 0.206 | −0.892 | held |  | 8, 8, 8 |
| Ge 47 | 0.000 | 14.169 | −0.468 | held |  | 9, 9, 9 |
| Ge 48 | 3.622 | 14.327 | −0.420 | held |  | 9, 9, 9 |
| Ge 49 | 5.407 | 10.730 | 0.402 | held |  | 8, 8, 8 |
| Ge 50 | 1.837 | 10.730 | 0.402 | held |  | 8, 8, 8 |
| Ge 51 | 5.951 | 4.521 | 0.426 | held |  | 8, 8, 8 |
| Ge 52 | 1.292 | 4.521 | 0.426 | held |  | 8, 8, 8 |
| Ge 53 | 0.000 | 18.542 | 0.868 | held |  | 8, 8, 8 |
| Ge 54 | 3.622 | 18.578 | 0.879 | held |  | 8, 8, 8 |
| Ge 55 | 4.978 | 8.601 | 1.672 | held |  | 9, 9, 9 |
| Ge 56 | 2.266 | 8.601 | 1.672 | held |  | 9, 9, 9 |
| Ge 57 | 5.459 | 2.421 | 1.705 | held |  | 7, 7, 7 |
| Ge 58 | 1.785 | 2.421 | 1.705 | held |  | 7, 7, 7 |
| Ge 59 | 0.000 | 15.346 | 1.812 | held |  | 8, 8, 8 |
| Ge 60 | 3.622 | 15.441 | 1.841 | held |  | 8, 8, 8 |
| Ge 61 | 5.426 | 17.933 | 2.781 | 0.172 | +0.159 | 8, 8, 8 |
| Ge 62 | 1.818 | 17.933 | 2.781 | 0.172 | +0.159 | 8, 8, 8 |
| Ge 63 | 0.000 | 13.163 | 2.995 | 0.083 | −0.050 | 9, 9, 9 |
| Ge 64 | 3.622 | 13.287 | 3.019 | 0.081 | −0.074 | 9, 9, 9 |
| Ge 65 | 5.419 | 9.568 | 3.964 | 0.102 | +0.049 | 8, 5, 5 |
| Ge 66 | 1.824 | 9.568 | 3.964 | 0.102 | +0.049 | 8, 5, 5 |
| Ge 67 | 5.944 | 3.121 | 4.116 | 0.372 | +0.177 | 8, 5, 6 |
| Ge 68 | 1.300 | 3.121 | 4.116 | 0.372 | +0.177 | 8, 5, 6 |
| Ge 69 | 0.000 | 17.490 | 4.535 | 0.156 | +0.154 | 8, 5, 5 |
| Ge 70 | 3.622 | 17.592 | 4.561 | 0.190 | +0.169 | 8, 5, 5 |
| Ge 71 | 0.000 | 13.885 | 5.336 | 0.388 | +0.010 | 8, 5, 5 |
| Ge 72 | 3.622 | 13.939 | 5.363 | 0.429 | +0.009 | 8, 5, 5 |
| Ba 73 | 3.622 | 7.031 | −5.390 | 1.088 | +0.971 | 14, 11, 7 |
| Ba 74 | 0.000 | 8.961 | −4.334 | 0.343 | +0.310 | 14, 11, 11 |
| Ba 75 | 3.622 | 6.449 | −0.905 | held |  | 14, 14, 14 |
| Ba 76 | 0.000 | 7.741 | −0.511 | held |  | 14, 14, 14 |
| Ba 77 | 3.622 | 5.150 | 2.892 | 0.364 | +0.284 | 14, 11, 11 |
| Ba 78 | 0.000 | 6.783 | 3.637 | 0.645 | +0.635 | 14, 11, 11 |

These are the cut slab's bonds that have an atom within 2 Å of the outermost ones, with the same pairs of atoms after relaxing.

| Bond | Count | Mean and range as cut (Å) | Relaxed (Å) |
| --- | --- | --- | --- |
| Ba–Ba | 7 | 3.783 (3.67 to 3.87) | 4.193 (4.01 to 4.52) |
| Ba–Ge | 26 | 3.482 (3.26 to 3.62) | 3.712 (3.26 to 4.63) |
| Ge–Ge | 22 | 2.555 (2.51 to 2.71) | 2.539 (2.43 to 2.69) |
| Ge–Ti | 72 | 2.751 (2.51 to 3.11) | 2.758 (2.54 to 3.40) |
| Ti–Ti | 28 | 3.515 (3.21 to 3.67) | 3.391 (2.98 to 3.68) |

No surface stress is taken from this slab, since a held atom is under more than 0.5 eV/Å or has lost a neighbour.

By Tersoff and Hamann's rule, an STM's current follows the density of the states between the Fermi level and the bias, at the tip. The tip is set to follow the density that those states have on average 2.5 Å above the outermost atom, or 8 times their largest near 5 Å if that is more. From VASP's partial densities the program returned:

| States | Window on the slab's zero (eV) | Levels in it | Density followed (e/Å³) | Lowest and highest tip (Å) | Corrugation (Å) |
| --- | --- | --- | --- | --- | --- |
| filled | −0.61 to −0.11 | 68 | 4.99e−05 | 1.15 and 3.22 | 2.07 |
| empty | −0.11 to 0.39 | 52 | 6.52e−05 | 1.03 and 3.28 | 2.25 |

The tip is kept between −2.0 and 5 Å. An image that rests on few levels depends on the k-mesh.

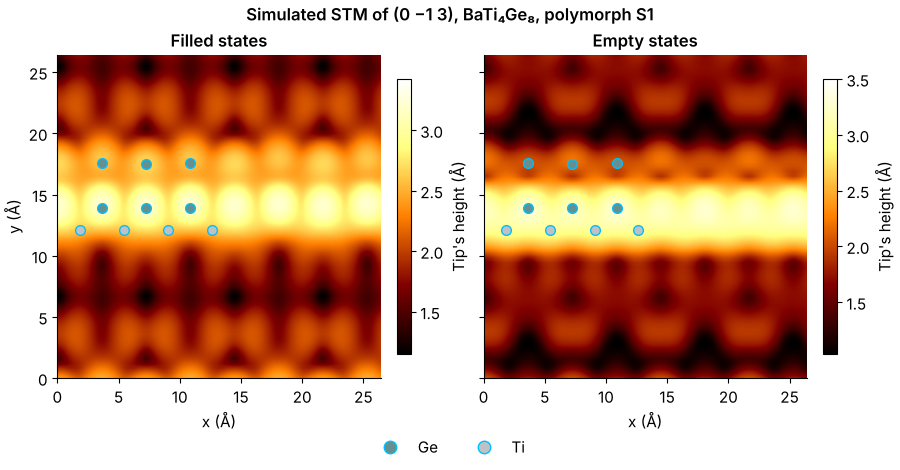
The (013) slab's upper side, which is (0 −1 3), in a simulated constant-current STM, from its filled and empty states within 0.5 eV of the Fermi level. Heights are from the outermost atom, and the atoms within 1.2 Å of that are marked in the left half.

#### The (102) face

The slab has 52 atoms in 2 repeats of the crystal, and as cut is 13.4 Å thick between its outermost atoms, with 15.8 Å of vacuum. Its surface cell is 3.673 by 19.527 Å at 84.6°, with an area of 71.41 Å², and its k-mesh is 9×2×1. The cut breaks 14 Ge–Ti bonds, 8 Ti–Ti bonds, 4 Ge–Ge bonds, 4 Ba–Ge bonds and 1 Ba–Ba bond in each surface cell. For speed the projectors are applied in real space, here and in the crystal's run. Its two sides differ, so a dipole correction is applied, and the energy is the mean of the two. The 20 atoms nearest the middle are held.

The crystal itself is calculated first, in a cell with the same surface vectors and a 9×2×5 mesh, so that errors of the mesh cancel. VASP printed:

```
  FREE ENERGIE OF THE ION-ELECTRON SYSTEM (eV)
  ---------------------------------------------------
  free  energy   TOTEN  =      -401.97184506 eV

  energy  without entropy=     -401.92259559  energy(sigma->0) =     -401.94722033

 POSITION                                       TOTAL-FORCE (eV/Angst)
 -----------------------------------------------------------------------------------
      3.67340     18.76259      6.20748         0.000000      0.020131     -0.008083
      1.83670      6.53784      5.24603        -0.000000      0.028966     -0.003675
      3.67340      7.65346      2.86238        -0.000000     -0.024706      0.009920
      3.67340      3.84903      6.34750         0.000000     -0.060110      0.027557
      3.67340     17.47463      2.82187        -0.000000     -0.023908      0.009599
      1.83670      5.19923      1.91206         0.000000      0.023465     -0.017376
      3.67340      9.20720      6.14129         0.000000     -0.055514      0.022289
      3.67340      2.49527      2.97582        -0.000000     -0.062476      0.021663
      1.83670     16.00210      1.48995         0.000000      0.026356      0.058288
      3.67340      5.32666      3.79661         0.000000     -0.027825      0.011172
      3.67340     10.34646      3.24243        -0.000000      0.030197     -0.050618
      3.67340     14.66793      2.55601         0.000000     -0.029443      0.028902
      1.83670      8.96151      4.26052         0.000000     -0.003306     -0.002834
      1.83670      3.72513      4.43964         0.000000      0.007485     -0.003005
      1.83670     20.64197      5.45290        -0.000000      0.077265     -0.031022
      3.67340     18.66169      0.39406         0.000000     -0.033384     -0.020811
      1.83670     17.33202      4.80227         0.000000     -0.021270     -0.060330
      3.67340      4.12994      0.37436         0.000000      0.001335     -0.000536
      3.67340      9.33592      0.72556        -0.000000      0.056817      0.015681
      3.67340     15.63107      4.95483        -0.000000     -0.041254     -0.000517
      1.83670      7.63147      0.94789         0.000000     -0.000428      0.004333
      1.83670      2.46732      1.04192         0.000000      0.014347     -0.005760
      1.83670     19.32782      2.07780         0.000000      0.051850     -0.020818
      3.67340     20.01100      3.75469         0.000000     -0.009724      0.038119
      1.83670     12.44958      0.93671         0.000000      0.009810     -0.003939
      1.83670     12.54598      4.80075        -0.000000      0.045322     -0.018197
 -----------------------------------------------------------------------------------
    total drift:                               -0.027881     -0.003291      0.004564
```

Its 26 atoms have −401.9472 eV, or −15.45951 eV each, and its largest force is 0.083 eV/Å. Those leftover forces are taken off the slab's, and the work that they do is added back to its energy, so that only the face moves the atoms.

The slab's point 1:

```
       N       E                     dE             d eps       ncg     rms          rms(c)
DAV:   1    -0.790501259988E+03   -0.79050E+03   -0.13809E-03 12825   0.270E-01    0.118E-01
DAV:   2    -0.790501338993E+03   -0.79005E-04   -0.34582E-04 10650   0.168E-01    0.847E-02
DAV:   3    -0.790501487938E+03   -0.14894E-03   -0.26721E-04  8730   0.110E-01    0.697E-02
DAV:   4    -0.790501619169E+03   -0.13123E-03   -0.54971E-04  9285   0.104E-01    0.468E-02
DAV:   5    -0.790501647932E+03   -0.28763E-04   -0.27929E-04  7095   0.848E-02    0.239E-02
DAV:   6    -0.790501723933E+03   -0.76001E-04   -0.69436E-05  7215   0.460E-02    0.139E-02
DAV:   7    -0.790501794404E+03   -0.70471E-04   -0.28626E-05  6705   0.408E-02    0.984E-03
DAV:   8    -0.790501856818E+03   -0.62414E-04   -0.34723E-05  7125   0.345E-02    0.730E-03
DAV:   9    -0.790501915245E+03   -0.58427E-04   -0.17688E-05  6525   0.235E-02    0.661E-03
DAV:  10    -0.790502003239E+03   -0.87995E-04   -0.48138E-05  7320   0.243E-02    0.686E-03
DAV:  11    -0.790502092178E+03   -0.88938E-04   -0.55790E-05  7380   0.249E-02    0.658E-03
DAV:  12    -0.790502132907E+03   -0.40730E-04   -0.47101E-05  7185   0.214E-02    0.471E-03
DAV:  13    -0.790502144646E+03   -0.11739E-04   -0.33867E-05  7200   0.201E-02
   1 F= -.79050214E+03 E0= -.79043699E+03  d E =-.130317E+00

  FREE ENERGIE OF THE ION-ELECTRON SYSTEM (eV)
  ---------------------------------------------------
  free  energy   TOTEN  =      -790.50214465 eV

  energy  without entropy=     -790.37182760  energy(sigma->0) =     -790.43698612

 dipolmoment           0.000000      0.000000      0.024228 electrons x Angstroem

 POSITION                                       TOTAL-FORCE (eV/Angst)
 -----------------------------------------------------------------------------------
      3.67340      7.68050      8.26593        -0.000000      0.110353      0.146935
      3.67340      2.47953      8.32133         0.000000      0.057955      0.241823
      1.83670      6.55689     10.22487        -0.000000     -0.119281     -0.118054
      3.67340      9.21321     11.23381         0.000000     -0.098508      0.041950
      3.67340     18.71674     11.24447        -0.000000     -0.013859     -0.225273
      3.67340      3.87142     11.43931         0.000000     -0.081670     -0.194470
      1.83670      7.89811     13.67154        -0.000000      0.047100      0.032928
      1.83670      0.73301     14.58135         0.000000     -0.069024      0.169828
      3.67340     10.35233     14.62186        -0.000000     -0.017869     -0.139115
      3.67340      5.19414     14.73530         0.000000      0.018186     -0.138127
      1.83670      9.23671     17.00550        -0.000000     -0.011576     -0.233787
      3.67340     11.92337     17.97001         0.000000     -0.124173      0.280643
      1.83670      2.01280     17.90984         0.000000     -0.109613      0.278894
      3.67340      6.57463     18.08916        -0.000000     -0.182099      0.166817
      1.83670     10.68057     19.96133         0.000000     -0.182021     -0.325526
      1.83670      3.35048     21.05404        -0.000000     -0.145646     -0.171590
      3.67340     10.28346      8.22473        -0.000000     -0.246326      0.038566
      1.83670      0.59110      8.67550         0.000000     -0.284367      0.147352
      3.67340      5.19203      8.51133        -0.000000      0.284825      0.037830
      1.83670      9.04420      9.43545        -0.000000      0.115805     -0.141446
      1.83670      3.79589      9.54929        -0.000000      0.010674     -0.133647
      1.83670     17.30778      9.83615         0.000000      0.058825     -0.009407
      3.67340     15.74533      9.94393        -0.000000      0.047289      0.042158
      3.67340      1.12423     10.45012         0.000000      0.010877     -0.076169
      3.67340      6.79776     12.10174        -0.000000      0.078792      0.006614
      1.83670      1.91294     12.15787         0.000000     -0.086153     -0.025712
      3.67340     12.03479     12.48504        -0.000000      0.141858     -0.186052
      1.83670     10.33034     12.70737         0.000000      0.197795      0.252537
      1.83670      5.16619     12.80140         0.000000      0.039586      0.211398
      1.83670     18.70097     13.24943        -0.000000     -0.035473     -0.073638
      3.67340      2.58620     13.83728         0.000000     -0.069484     -0.158608
      3.67340     17.36680     14.31549        -0.000000      0.054187      0.184744
      3.67340     13.04533     15.00191        -0.000000     -0.252326     -0.259147
      1.83670      3.26938     15.51417         0.000000      0.152468      0.184546
      3.67340      8.02553     15.55609         0.000000     -0.113837     -0.129622
      1.83670     11.66038     16.02000        -0.000000      0.190952      0.269504
      1.83670      6.42400     16.19912         0.000000      0.041868      0.097537
      3.67340      0.59040     16.56175        -0.000000     -0.069174     -0.136836
      3.67340     18.32994     16.71431        -0.000000     -0.165485      0.170347
      3.67340      3.93254     17.20535        -0.000000      0.015295     -0.029977
      3.67340      9.38745     18.78886        -0.000000     -0.111460      0.151340
      1.83670      4.73083     18.93765         0.000000      0.086573     -0.060555
      3.67340     14.55671     19.05919         0.000000      0.016205      0.002722
      1.83670     13.14792     19.79165        -0.000000     -0.123974      0.031001
      1.83670      7.91172     19.82026         0.000000      0.046542      0.026302
      3.67340      1.99127     19.82115        -0.000000     -0.106960      0.132011
      3.67340      5.20279     20.70839        -0.000000      0.460363     -0.098127
      1.83670      0.69430     20.95660        -0.000000     -0.019773     -0.091756
      1.83670     12.58156      9.75593         0.000000      0.198589     -0.050044
      1.83670     15.14846     12.69619         0.000000      0.021450      0.066008
      1.83670     15.24485     16.56023        -0.000000      0.230466     -0.156816
      1.83670     17.73174     19.49912         0.000000      0.105251     -0.048831
 -----------------------------------------------------------------------------------
    total drift:                               -0.037526     -0.042890      0.002161
```

The slab's point 2, which is its lowest:

```
       N       E                     dE             d eps       ncg     rms          rms(c)
DAV:   1    -0.771089692245E+03   -0.77109E+03   -0.21513E+03 13665   0.234E+02    0.429E+01
DAV:   2    -0.789084972491E+03   -0.17995E+02   -0.17014E+02 15630   0.418E+01    0.683E+00
DAV:   3    -0.792283680209E+03   -0.31987E+01   -0.31155E+01 14355   0.363E+01    0.114E+01
DAV:   4    -0.790400260140E+03    0.18834E+01   -0.22218E+01 15285   0.175E+01    0.839E+00
DAV:   5    -0.790544154003E+03   -0.14389E+00   -0.22274E+00 15240   0.662E+00    0.795E+00
DAV:   6    -0.790613746279E+03   -0.69592E-01   -0.41567E-01 15225   0.295E+00    0.732E+00
DAV:   7    -0.790623189971E+03   -0.94437E-02   -0.89356E-02 16110   0.151E+00    0.646E+00
DAV:   8    -0.790631353649E+03   -0.81637E-02   -0.31195E-02 13845   0.131E+00    0.370E+00
DAV:   9    -0.790646578979E+03   -0.15225E-01   -0.54311E-02 13785   0.166E+00    0.105E+00
DAV:  10    -0.790649004772E+03   -0.24258E-02   -0.22171E-02 14820   0.844E-01    0.185E+00
DAV:  11    -0.790646939494E+03    0.20653E-02   -0.52957E-03 13695   0.753E-01    0.135E+00
DAV:  12    -0.790645967160E+03    0.97233E-03   -0.57253E-03 13650   0.679E-01    0.685E-01
DAV:  13    -0.790646396286E+03   -0.42913E-03   -0.38484E-03 13620   0.330E-01    0.425E-01
DAV:  14    -0.790646552044E+03   -0.15576E-03   -0.11634E-03 14130   0.202E-01    0.324E-01
DAV:  15    -0.790646629859E+03   -0.77816E-04   -0.33023E-04 12330   0.101E-01    0.191E-01
DAV:  16    -0.790646752228E+03   -0.12237E-03   -0.13407E-04 10545   0.966E-02    0.775E-02
DAV:  17    -0.790646861500E+03   -0.10927E-03   -0.14987E-04 10245   0.931E-02    0.272E-02
DAV:  18    -0.790646920907E+03   -0.59406E-04   -0.74158E-05  9810   0.456E-02    0.465E-02
DAV:  19    -0.790646946432E+03   -0.25525E-04   -0.17870E-05  6465   0.408E-02    0.368E-02
DAV:  20    -0.790647004440E+03   -0.58008E-04   -0.39685E-05  7335   0.458E-02    0.146E-02
DAV:  21    -0.790647044409E+03   -0.39969E-04   -0.15685E-05  6480   0.239E-02    0.190E-02
DAV:  22    -0.790647068431E+03   -0.24022E-04   -0.67128E-06  6030   0.246E-02    0.143E-02
DAV:  23    -0.790647120797E+03   -0.52367E-04   -0.19014E-05  6870   0.220E-02    0.363E-03
DAV:  24    -0.790647173465E+03   -0.52668E-04   -0.14262E-05  6555   0.170E-02    0.537E-03
DAV:  25    -0.790647209448E+03   -0.35983E-04   -0.86212E-06  6165   0.185E-02    0.396E-03
DAV:  26    -0.790647254633E+03   -0.45186E-04   -0.29298E-05  6990   0.167E-02    0.306E-03
DAV:  27    -0.790647269069E+03   -0.14436E-04   -0.62506E-06  6165   0.155E-02
   1 F= -.79064727E+03 E0= -.79058848E+03  d E =-.117582E+00

  FREE ENERGIE OF THE ION-ELECTRON SYSTEM (eV)
  ---------------------------------------------------
  free  energy   TOTEN  =      -790.64726907 eV

  energy  without entropy=     -790.52968682  energy(sigma->0) =     -790.58847794

 dipolmoment           0.000000      0.000000      0.027549 electrons x Angstroem

 POSITION                                       TOTAL-FORCE (eV/Angst)
 -----------------------------------------------------------------------------------
      3.67340      7.76070      8.28914         0.000000     -0.029970      0.015417
      3.67340      2.49852      8.36892         0.000000     -0.037985     -0.004874
      1.83670      6.58571     10.21665         0.000000      0.033159     -0.014636
      3.67340      9.21730     11.25128         0.000000     -0.037303      0.021713
      3.67340     18.70305     11.22532        -0.000000     -0.003391      0.005657
      3.67340      3.87187     11.40251        -0.000000     -0.094509      0.031002
      1.83670      7.89811     13.67154        -0.000000      0.062882      0.057285
      1.83670      0.73301     14.58135        -0.000000     -0.068967      0.181096
      3.67340     10.35233     14.62186        -0.000000     -0.012267     -0.121676
      3.67340      5.19414     14.73530         0.000000     -0.010493     -0.099971
      1.83670      9.23671     17.00550        -0.000000     -0.090274     -0.223442
      3.67340     11.81540     18.01037         0.000000     -0.055869      0.026086
      1.83670      1.98110     17.94499        -0.000000      0.067806      0.009451
      3.67340      6.53896     18.06755        -0.000000     -0.039049      0.129195
      1.83670     10.57519     19.91040         0.000000     -0.018094      0.055645
      1.83670      3.38764     21.00537         0.000000     -0.049029      0.079352
      3.67340     10.33645      8.27234        -0.000000      0.025929     -0.068258
      1.83670      0.52370      8.70387        -0.000000      0.056446      0.054325
      3.67340      5.28755      8.48641        -0.000000     -0.016947      0.005226
      1.83670      9.10447      9.45323         0.000000      0.016794     -0.011061
      1.83670      3.87107      9.49457        -0.000000     -0.045677     -0.016636
      1.83670     17.33713      9.81467         0.000000      0.016966     -0.075909
      3.67340     15.78240      9.98071        -0.000000      0.007821      0.000651
      3.67340      1.11750     10.45437        -0.000000      0.037787     -0.007617
      3.67340      6.80333     12.10367        -0.000000     -0.005334     -0.014104
      1.83670      1.90998     12.15408        -0.000000     -0.012396     -0.043555
      3.67340     12.03479     12.48504        -0.000000      0.190530     -0.226438
      1.83670     10.33034     12.70737         0.000000      0.240542      0.313951
      1.83670      5.16619     12.80140        -0.000000     -0.017563      0.070932
      1.83670     18.70097     13.24943         0.000000     -0.051499     -0.109131
      3.67340      2.58620     13.83728         0.000000     -0.059748     -0.243952
      3.67340     17.36680     14.31549         0.000000      0.056587      0.189902
      3.67340     13.04533     15.00191        -0.000000     -0.332000     -0.247412
      1.83670      3.26938     15.51417         0.000000      0.083658      0.213709
      3.67340      8.02553     15.55609        -0.000000     -0.146214     -0.184702
      1.83670     11.66038     16.02000         0.000000      0.191639      0.321659
      1.83670      6.42400     16.19912         0.000000     -0.005151     -0.035380
      3.67340      0.59040     16.56175         0.000000     -0.064541     -0.113632
      3.67340     18.32994     16.71431         0.000000     -0.192784      0.164028
      3.67340      3.89803     17.20726         0.000000      0.102974     -0.003298
      3.67340      9.24714     18.80678         0.000000      0.015796      0.013164
      1.83670      4.74594     18.91223         0.000000     -0.047237     -0.107323
      3.67340     14.46060     19.05574        -0.000000      0.019003     -0.029304
      1.83670     13.04549     19.80941        -0.000000     -0.039171      0.009051
      1.83670      7.79871     19.88662         0.000000      0.026569     -0.101708
      3.67340      1.97239     19.85473        -0.000000      0.059792      0.081182
      3.67340      5.35974     20.67144        -0.000000     -0.036524     -0.033643
      1.83670      0.69119     20.94711        -0.000000      0.026683      0.022407
      1.83670     12.69945      9.74704        -0.000000      0.001692     -0.022043
      1.83670     15.14846     12.69619         0.000000      0.072245      0.140138
      1.83670     15.24485     16.56023         0.000000      0.183541     -0.038385
      1.83670     17.76387     19.47901         0.000000      0.023145     -0.014135
 -----------------------------------------------------------------------------------
    total drift:                               -0.035632     -0.025519      0.008862
```

For each point the relaxation's driver returned the following. Its force is the largest on a free atom, after the crystal's are taken off.

| Point | Energy (eV) | Work added back (eV) | Largest force (eV/Å) | Surface energy (J/m²) | Expected further fall (J/m²) | Electronic cycles |
| --- | --- | --- | --- | --- | --- | --- |
| 1 | −790.4370 | −0.0282 | 0.422 | 1.5065 | 0.0167 | 13 |
| 2 | −790.5885 | −0.0206 | 0.104 | 1.4903 | 0.0014 | 27 |

At the lowest point, γ = (E_slab + W − N e_crystal)/2A = (−790.5885 + (−0.0206) − 52 × (−15.45951))/(2 × 71.41) = 0.09302 eV/Å², or 1.490 J/m². PET-MAD gave 1.568. The largest force on a held atom is 0.41 eV/Å. The relaxation ends here, since a further step is expected to gain under 0.004 J/m².

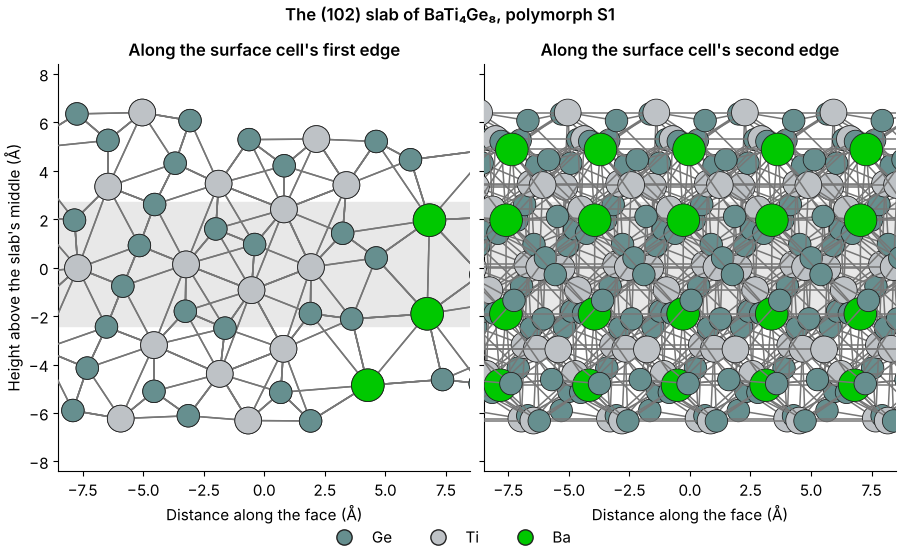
The (102) slab at its lowest point in DFT, seen edge on from two directions, with vacuum above and below. The grey band spans the atoms that were held where the crystal has them.

To test the thickness, the same cut is relaxed in PET-MAD with more repeats and a deeper skin of free atoms, in the cut's own symmetry. It returned:

| Atoms | Thickness (Å) | Energy (eV) | Crystal's energy per atom (eV) | γ (J/m²) |
| --- | --- | --- | --- | --- |
| 52 | 13.40 | −306.0753 | −6.154826 | 1.5678 |
| 78 | 20.13 | −466.1764 | −6.154826 | 1.5593 |
| 104 | 26.85 | −626.2203 | −6.154826 | 1.5572 |

Once relaxed it has Ti and Ge outermost on top and Ge and Ti below. The atom that moved most is Ti 15, by 0.48 Å. The atoms are numbered in the order of VASP's output. In the table x and y lie in the face and z is the height above the slab's middle, all in Å. The move is from the atom's place in the crystal, and a positive outward move is away from the middle. Neighbours are counted out to the bonds' cutoffs.

| Atom | x | y | z | Move | Outward | Neighbours in the crystal, as cut and relaxed |
| --- | --- | --- | --- | --- | --- | --- |
| Ti 1 | 3.673 | 7.761 | −6.312 | 0.404 | −0.389 | 15, 9, 9 |
| Ti 2 | 3.673 | 2.499 | −6.233 | 0.356 | −0.355 | 16, 9, 9 |
| Ti 3 | 1.837 | 6.586 | −4.385 | 0.082 | +0.067 | 17, 16, 16 |
| Ti 4 | 3.673 | 9.217 | −3.350 | 0.073 | −0.072 | 15, 15, 15 |
| Ti 5 | 3.673 | 18.703 | −3.376 | 0.063 | +0.020 | 12, 11, 12 |
| Ti 6 | 3.673 | 3.872 | −3.199 | 0.029 | −0.017 | 16, 16, 15 |
| Ti 7 | 1.837 | 7.898 | −0.930 | held |  | 17, 17, 17 |
| Ti 8 | 1.837 | 0.733 | −0.020 | held |  | 14, 14, 14 |
| Ti 9 | 3.673 | 10.352 | 0.020 | held |  | 15, 15, 15 |
| Ti 10 | 3.673 | 5.194 | 0.134 | held |  | 16, 16, 16 |
| Ti 11 | 1.837 | 9.237 | 2.404 | held |  | 17, 17, 17 |
| Ti 12 | 3.673 | 11.815 | 3.409 | 0.142 | +0.110 | 15, 14, 13 |
| Ti 13 | 1.837 | 1.981 | 3.343 | 0.046 | −0.022 | 12, 12, 12 |
| Ti 14 | 3.673 | 6.539 | 3.466 | 0.040 | −0.039 | 16, 15, 15 |
| Ti 15 | 1.837 | 10.575 | 5.309 | 0.483 | −0.483 | 17, 9, 9 |
| Ti 16 | 1.837 | 3.388 | 6.404 | 0.301 | −0.298 | 14, 9, 9 |
| Ge 17 | 3.673 | 10.336 | −6.329 | 0.013 | +0.008 | 9, 6, 6 |
| Ge 18 | 1.837 | 0.524 | −5.898 | 0.100 | +0.088 | 8, 5, 5 |
| Ge 19 | 3.673 | 5.288 | −6.115 | 0.350 | +0.348 | 9, 7, 6 |
| Ge 20 | 1.837 | 9.104 | −5.148 | 0.211 | −0.155 | 8, 8, 8 |
| Ge 21 | 1.837 | 3.871 | −5.107 | 0.147 | −0.017 | 8, 7, 7 |
| Ge 22 | 1.837 | 17.337 | −4.787 | 0.026 | +0.025 | 7, 5, 5 |
| Ge 23 | 3.673 | 15.782 | −4.621 | 0.152 | +0.012 | 8, 6, 7 |
| Ge 24 | 3.673 | 1.117 | −4.147 | 0.091 | +0.036 | 8, 8, 8 |
| Ge 25 | 3.673 | 6.803 | −2.498 | 0.039 | +0.030 | 9, 9, 9 |
| Ge 26 | 1.837 | 1.910 | −2.448 | 0.010 | −0.001 | 8, 8, 8 |
| Ge 27 | 3.673 | 12.035 | −2.117 | held |  | 9, 9, 9 |
| Ge 28 | 1.837 | 10.330 | −1.894 | held |  | 8, 8, 8 |
| Ge 29 | 1.837 | 5.166 | −1.800 | held |  | 8, 8, 8 |
| Ge 30 | 1.837 | 18.701 | −1.352 | held |  | 7, 7, 7 |
| Ge 31 | 3.673 | 2.586 | −0.764 | held |  | 8, 8, 8 |
| Ge 32 | 3.673 | 17.367 | −0.286 | held |  | 8, 8, 8 |
| Ge 33 | 3.673 | 13.045 | 0.400 | held |  | 9, 9, 8 |
| Ge 34 | 1.837 | 3.269 | 0.913 | held |  | 8, 8, 8 |
| Ge 35 | 3.673 | 8.026 | 0.954 | held |  | 9, 9, 9 |
| Ge 36 | 1.837 | 11.660 | 1.418 | held |  | 8, 8, 8 |
| Ge 37 | 1.837 | 6.424 | 1.598 | held |  | 8, 8, 8 |
| Ge 38 | 3.673 | 0.590 | 1.960 | held |  | 7, 7, 7 |
| Ge 39 | 3.673 | 18.330 | 2.113 | held |  | 8, 8, 8 |
| Ge 40 | 3.673 | 3.898 | 2.606 | 0.006 | −0.005 | 8, 8, 8 |
| Ge 41 | 3.673 | 9.247 | 4.205 | 0.285 | −0.049 | 9, 8, 8 |
| Ge 42 | 1.837 | 4.746 | 4.311 | 0.132 | +0.037 | 8, 8, 8 |
| Ge 43 | 3.673 | 14.461 | 4.454 | 0.312 | −0.151 | 9, 7, 7 |
| Ge 44 | 1.837 | 13.045 | 5.208 | 0.381 | +0.380 | 8, 6, 6 |
| Ge 45 | 1.837 | 7.799 | 5.285 | 0.369 | +0.363 | 8, 6, 6 |
| Ge 46 | 3.673 | 1.972 | 5.253 | 0.117 | −0.117 | 7, 7, 7 |
| Ge 47 | 3.673 | 5.360 | 6.070 | 0.135 | +0.112 | 8, 5, 5 |
| Ge 48 | 1.837 | 0.691 | 6.346 | 0.112 | −0.090 | 8, 5, 5 |
| Ba 49 | 1.837 | 12.699 | −4.855 | 0.179 | +0.091 | 14, 11, 11 |
| Ba 50 | 1.837 | 15.148 | −1.905 | held |  | 14, 14, 14 |
| Ba 51 | 1.837 | 15.245 | 1.959 | held |  | 14, 14, 14 |
| Ba 52 | 1.837 | 17.764 | 4.877 | 0.103 | +0.061 | 14, 11, 11 |

These are the cut slab's bonds that have an atom within 2 Å of the outermost ones, with the same pairs of atoms after relaxing.

| Bond | Count | Mean and range as cut (Å) | Relaxed (Å) |
| --- | --- | --- | --- |
| Ba–Ba | 4 | 3.769 (3.67 to 3.87) | 3.759 (3.67 to 3.86) |
| Ba–Ge | 22 | 3.431 (3.26 to 3.62) | 3.499 (3.20 to 3.92) |
| Ge–Ge | 16 | 2.537 (2.51 to 2.58) | 2.522 (2.41 to 2.62) |
| Ge–Ti | 45 | 2.728 (2.51 to 3.11) | 2.715 (2.47 to 3.24) |
| Ti–Ti | 18 | 3.516 (3.21 to 3.67) | 3.368 (2.91 to 3.70) |

The surface stress f is the face's pull on the crystal along it. VASP printed these stresses for the slab's lowest point and then for the crystal, where a negative one is tension. x and y are those of the coordinates above, in which the surface cell's edges are (3.673, 0.000) and (1.837, 19.440) Å.

```
  Direction    XX          YY          ZZ          XY          YZ          ZX
  in kB      -0.21230   -12.98950    -2.56946     0.00000    -0.70920     0.00000

  Direction    XX          YY          ZZ          XY          YZ          ZX
  in kB      -7.70914    -4.89576    -7.06504     0.00000    -1.03837     0.00000
```

With the slab's cell of 2085.5 Å³, and the 960.1 Å³ that its atoms fill in the crystal, f = −0.01 (σ_slab V_slab − σ_crystal V_crystal)/2A in N/m. So f_xx = −0.01 × (−0.212 × 2085.5 − (−7.709) × 960.1)/(2 × 71.41) = −0.49 N/m, and likewise f_yy = 1.57 and f_xy = 0.00. Its principal values are −0.49 and 1.57 N/m. A positive value means that the face would shrink, and each is the mean of the slab's two sides.

At point 1, one step from the lowest, the slab's stress was:

```
  Direction    XX          YY          ZZ          XY          YZ          ZX
  in kB      -0.47176   -12.18342    -4.29038     0.00000    -1.58737     0.00000
```

That step changes a principal value by at most 0.12 N/m.

The error bar of this face's principal stresses, in N/m, is 0.118 for the last step and 0.023 for the mesh, as tested on (001), which combine as √(0.118² + 0.023²) = 0.120. It leaves out the thickness and the held atoms.

By Tersoff and Hamann's rule, an STM's current follows the density of the states between the Fermi level and the bias, at the tip. The tip is set to follow the density that those states have on average 2.5 Å above the outermost atom, or 8 times their largest near 5 Å if that is more. From VASP's partial densities the program returned:

| States | Window on the slab's zero (eV) | Levels in it | Density followed (e/Å³) | Lowest and highest tip (Å) | Corrugation (Å) |
| --- | --- | --- | --- | --- | --- |
| filled | 0.42 to 0.92 | 62 | 1.86e−04 | 0.55 and 3.12 | 2.57 |
| empty | 0.92 to 1.42 | 74 | 2.92e−04 | 0.53 and 3.29 | 2.76 |

The tip is kept between −2.0 and 5 Å. An image that rests on few levels depends on the k-mesh.

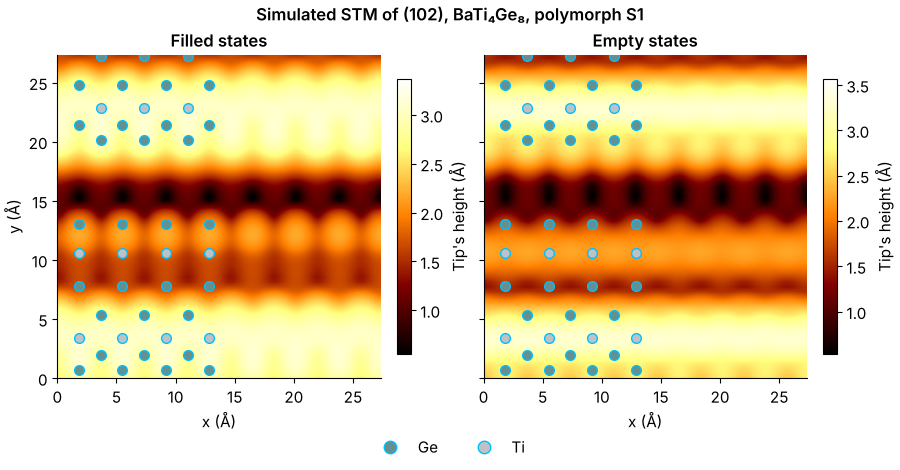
The (102) slab's upper side in a simulated constant-current STM, from its filled and empty states within 0.5 eV of the Fermi level. Heights are from the outermost atom, and the atoms within 1.2 Å of that are marked in the left half.

### What the slabs give

| Face | DFT (J/m²) | PET-MAD (J/m²) | Ratio | 2γ in DFT (meV/Å²) |
| --- | --- | --- | --- | --- |
| (001) | 0.735 | 0.777 | 0.95 | 91.7 |
| (013) | 1.286 | 1.372 | 0.94 | 160.5 |
| (102) | 1.490 | 1.568 | 0.95 | 186.0 |

The errors of (001) in J/m² are 0.000 for further relaxation, 0.010 for the thickness and 0.000 for the mesh, which combine as √(0.000² + 0.010² + 0.000²) = 0.010. The errors of (013) in J/m² are 0.000 for further relaxation, 0.019 for the thickness and 0.000 for the mesh, which combine as √(0.000² + 0.019² + 0.000²) = 0.019. The errors of (102) in J/m² are 0.001 for further relaxation, 0.011 for the thickness and 0.000 for the mesh, which combine as √(0.001² + 0.011² + 0.000²) = 0.011. The mesh's was found on (001), and is taken for every face. The error bars cover further relaxation, the thickness and the mesh. They don't cover the functional's own error.

The least work that parts the crystal along (001) is that of making two faces, 2γ = 1.470 J/m². A real crack takes more.

### Result

Of the 3 faces calculated in r²SCAN+rVV10, the lowest is (001) at 0.73 ± 0.01 J/m², with Ba outermost. Its cut breaks 8 Ba–Ge bonds and 2 Ba–Ba bonds in each surface cell. Making two such faces takes 2γ = 1.47 J/m², or 92 meV/Å². Next come (013) at 1.29 ± 0.02 and (102) at 1.49 ± 0.01 J/m². PET-MAD gives 0.78, 1.37 and 1.57 for these. The error bars cover further relaxation, the thickness and the mesh. They don't cover the functional's own error. In PET-MAD the 12 faces run from 0.78 to 1.70 J/m².

By PET-MAD's energies the equilibrium crystal has the most area on (001) (39% of its area), (013) (21%) and (102) (16%), with a mean of 1.19 J/m².

### Limits

The faces are clean, in vacuum and at 0 K, and have the crystal's own composition. A rearrangement that one shake missed, a reconstruction in a larger cell, another termination or adsorbed molecules could lower them. The two sides of (001) differ, so its energy is their mean. The two sides of (013) differ, so its energy is their mean. The two sides of (102) differ, so its energy is their mean. In PET-MAD an atom moves over 2 Å on (101), which may be a reaction. DFT didn't check that, and the ranking depends on it. PET-MAD's test of the thickness didn't settle on (001), so that part of its error bar is unsure.

Further known sources of error: the slab's atoms that were held still.

